# Simulated properties of KRbNb3TlO9, polymorph F2 (part 7 of 7)

The nominal charges in KRbNb3TlO9 are K +1, Rb +1, Nb +5, Tl +1 and O -2. A structure search gave the polymorphs and their orderings their names. “The learned potential” is the interatomic potential of that search. PET-MAD and PET-OMat are open learned potentials, and are named wherever they're used. These logs supplement a report on the compound, whose other calculations supply the inputs that aren't derived here.

S18, one ordering of polymorph F2, as relaxed in r²SCAN+rVV10 with no U, in fractional coordinates:
Cm; a 24.952, b 5.730, c 5.749, α 90.0, β 103.1, γ 90.0
K 2a 0.920 0.500 0.905
K 2a 0.919 0.000 0.403
Rb 2a 0.586 0.000 0.072
Rb 2a 0.754 0.500 0.740
Nb 2a 0.999 0.000 0.970
Nb 2a 0.667 0.500 0.137
Nb 2a 0.667 0.000 0.637
Nb 2a 0.835 0.000 0.803
Nb 2a 0.835 0.500 0.304
Nb 2a 0.999 0.500 0.471
Tl 2a 0.585 0.500 0.567
Tl 2a 0.754 0.000 0.235
O 4b 0.672 0.748 0.927
O 4b 0.503 0.748 0.758
O 2a 0.590 0.500 0.092
O 2a 0.757 0.500 0.256
O 4b 0.841 0.248 0.596
O 4b 0.672 0.246 0.425
O 2a 0.757 0.000 0.760
O 2a 0.923 0.000 0.928
O 4b 0.503 0.246 0.257
O 4b 0.841 0.745 0.094
O 2a 0.923 0.500 0.427
O 2a 0.590 0.000 0.589
K has 12 O at 2.73–3.00 Å; Rb has 12 O at 2.80–2.97 Å; Nb has 6 O at 1.87–2.20 Å; Tl has 12 O at 2.75–3.01 Å.
By those neighbours, the K polyhedra share corners and faces with one another and form sheets; the Rb polyhedra share corners with one another and form sheets; the Nb polyhedra share corners with one another and form a three-dimensional network; the Tl polyhedra share corners with one another and form sheets. All the bonds between cations and anions together form a three-dimensional network.

A calculation below may use another cell or other axes, or relax the structure again.

## Adsorption of small molecules on KRbNb₃TlO₉, polymorph F2

### Set-up

The slabs are cut from F2-230, the ordering of polymorph F2 that stands for the most weight at 300 K, 71%. Its indices are those of the surface energies.

The adsorption energy is E = E_both − E_slab − E_molecule, which is negative where the molecule binds. It bears on how the crystal takes to air, and on its use as a sensor or a catalyst.

The face is (001), on its best cut. It is the upper side of the (001) slab, whose other side differs and isn't searched. It is in a slab of 60 atoms whose surface cell is 8.19 by 8.21 Å at 89.7°, with one molecule in it. The sites are searched in PET-MAD, an open machine-learned potential trained on r²SCAN, with the D3 dispersion correction added. In each try the molecule is turned at random, lowered at a random place until it touches, and relaxed together with 20 of the slab's atoms. Those over 4 Å under the top are held. Water is also started split, as OH and H. A molecule counts as split if its own bonds have changed. After each try the molecule is taken away and the face relaxed again. If that lies over 0.05 eV under the clean face, the molecule has also set off a change of the face, and E_slab is the changed face's energy. A try doesn't count if it gains over 6 eV, if it only swaps an H with the slab, or if the molecule or a piece of it ends over 4.5 Å from the slab.

### The search

PET-MAD returned −498.1413 eV for the clean slab, and the following for the molecules alone.

| Molecule | Energy (eV) | Bonds (Å) |
| --- | --- | --- |
| H₂O | −15.3019 | O–H 0.96, O–H 0.96 |
| CO₂ | −24.7570 | C–O 1.16, C–O 1.16 |
| CO | −16.0395 | O–C 1.13 |
| NH₃ | −20.7768 | N–H 1.01, N–H 1.01, N–H 1.01 |

#### H₂O

The contacts are the shortest distance from each of the molecule's elements to the slab, and name the molecule's atom first. The height is its mean above the face's outermost atom.

| Started | Ended | Energy (eV) | E_slab (eV) | Adsorption energy (eV) | Its bonds (Å) | Closest contacts (Å) | Height (Å) | Face's largest move (Å) | Counts |
| --- | --- | --- | --- | --- | --- | --- | --- | --- | --- |
| whole | whole | −514.1622 | −498.1413 | −0.719 | O–H 0.96, O–H 1.01 | H–O 1.54, O–O 2.54 | 1.70 | 0.14 | yes |
| whole | whole | −514.1447 | −498.1413 | −0.701 | O–H 0.96, O–H 1.01 | H–O 1.54, O–O 2.54 | 1.72 | 0.13 | yes |
| split | whole | −514.1440 | −498.1413 | −0.701 | O–H 0.96, O–H 1.01 | H–O 1.54, O–O 2.54 | 1.73 | 0.15 | yes |
| whole | whole | −514.1438 | −498.1413 | −0.701 | O–H 0.96, O–H 1.01 | H–O 1.54, O–O 2.54 | 1.71 | 0.14 | yes |
| split | whole | −514.1420 | −498.1413 | −0.699 | O–H 0.96, O–H 1.01 | H–O 1.54, O–O 2.53 | 1.72 | 0.14 | yes |
| split | whole | −514.1411 | −498.1413 | −0.698 | O–H 0.96, O–H 1.01 | H–O 1.54, O–O 2.53 | 1.74 | 0.12 | yes |
| whole | whole | −514.1402 | −498.1413 | −0.697 | O–H 0.96, O–H 1.01 | H–O 1.54, O–O 2.53 | 1.73 | 0.12 | yes |
| whole | whole | −514.1398 | −498.1413 | −0.697 | O–H 0.96, O–H 1.01 | H–O 1.55, O–O 2.54 | 1.74 | 0.11 | yes |
| whole | whole | −514.1395 | −498.1413 | −0.696 | O–H 0.96, O–H 1.01 | H–O 1.54, O–O 2.53 | 1.71 | 0.13 | yes |
| split | whole | −514.1393 | −498.1413 | −0.696 | O–H 0.96, O–H 1.01 | H–O 1.55, O–O 2.54 | 1.75 | 0.13 | yes |
| whole | whole | −514.1179 | −498.1413 | −0.675 | O–H 0.96, O–H 1.01 | H–O 1.55, O–O 2.54 | 1.75 | 0.12 | yes |
| whole | whole | −514.1174 | −498.1413 | −0.674 | O–H 0.96, O–H 1.01 | H–O 1.55, O–O 2.54 | 1.76 | 0.13 | yes |
| whole | whole | −514.1165 | −498.1413 | −0.673 | O–H 0.96, O–H 1.01 | H–O 1.55, O–O 2.54 | 1.76 | 0.11 | yes |
| whole | whole | −514.1165 | −498.1413 | −0.673 | O–H 0.96, O–H 1.01 | H–O 1.56, O–O 2.54 | 1.74 | 0.12 | yes |
| split | whole | −514.1111 | −498.1413 | −0.668 | O–H 0.96, O–H 1.01 | H–O 1.56, O–O 2.55 | 1.77 | 0.12 | yes, though still falling |
| whole | whole | −514.0959 | −498.1413 | −0.653 | O–H 0.96, O–H 1.00 | H–O 1.58, O–O 2.57 | 1.82 | 0.10 | yes |
| whole | whole | −514.0809 | −498.1413 | −0.638 | O–H 0.96, O–H 1.00 | H–O 1.58, O–O 2.57 | 1.81 | 0.13 | yes |
| split | whole | −513.8029 | −498.1413 | −0.360 | O–H 0.97, O–H 0.98 | H–O 1.83, O–O 2.80 | 1.24 | 0.38 | yes |
| whole | whole | −513.4903 | −498.1413 | −0.047 | O–H 0.96, O–H 0.96 | H–Tl 3.00, O–Tl 3.61 | 2.88 | 0.13 | yes |
| whole | whole | −513.4568 | −498.1413 | −0.014 | O–H 0.96, O–H 0.96 | H–Tl 3.17, O–Tl 3.47 | 3.09 | 0.08 | yes |
| split | split | −513.3120 | −498.1413 | 0.131 | O–H 0.96 | H–O 0.97, O–Tl 2.27 | 0.82 | 1.22 | yes |
| split | split | −513.2012 | −498.1413 | 0.242 | O–H 0.96 | H–O 0.96, O–Tl 2.29 | −0.17 | 2.66 | yes |
| split | split | −513.1946 | −498.1413 | 0.249 | O–H 0.96 | H–O 0.97, O–Tl 2.27 | 0.84 | 1.30 | yes |
| split | split | −512.9206 | −498.1413 | 0.523 | O–H 0.96 | H–O 0.96, O–Tl 2.41 | 0.85 | 1.54 | yes, though still falling |
| split | split | −511.6586 | −498.1413 | 1.785 | O–H 0.97 | H–O 1.16, O–Tl 2.24 | 1.17 | 0.56 | yes, though still falling |
| split | split | −511.5427 | −498.1413 | 1.901 | O–H 0.97 | H–O 0.97, O–O 1.46 | 0.64 | 0.39 | yes |
| split | whole | −511.1071 | −498.1413 | 2.336 | O–H 1.12, O–H 1.12 | H–Tl 1.98, O–K 2.34 | 1.19 | 0.38 | yes, though still falling |
| split | split | −508.9810 | −498.1413 | 4.462 | O–H 0.97 | O–Tl 2.08, H–O 2.14 | 0.82 | 0.78 | yes, though still falling |

#### CO₂

| Started | Ended | Energy (eV) | E_slab (eV) | Adsorption energy (eV) | Its bonds (Å) | Closest contacts (Å) | Height (Å) | Face's largest move (Å) | Counts |
| --- | --- | --- | --- | --- | --- | --- | --- | --- | --- |
| whole | whole | −523.1965 | −498.1413 | −0.298 | C–O 1.16, C–O 1.16 | C–O 2.63, O–K 2.90 | 2.26 | 0.10 | yes |
| whole | whole | −523.1961 | −498.1413 | −0.298 | C–O 1.16, C–O 1.16 | C–O 2.69, O–K 2.83 | 2.29 | 0.07 | yes |
| whole | whole | −523.1536 | −498.1413 | −0.255 | C–O 1.16, C–O 1.16 | C–Rb 5.92, O–Rb 6.00 | 5.91 | 0.03 | no: it left the face |
| whole | whole | −523.1526 | −498.1413 | −0.254 | C–O 1.16, C–O 1.16 | C–O 2.66, O–O 2.88 | 2.32 | 0.14 | yes |
| whole | whole | −523.1432 | −498.1413 | −0.245 | C–O 1.16, C–O 1.16 | C–O 2.79, O–Rb 3.01 | 2.45 | 0.12 | yes |
| whole | whole | −523.1156 | −498.1413 | −0.217 | C–O 1.16, C–O 1.16 | O–K 2.82, C–K 3.59 | 2.82 | 0.07 | yes |
| whole | whole | −523.1150 | −498.1413 | −0.217 | C–O 1.16, C–O 1.16 | O–K 2.82, C–Tl 3.62 | 2.83 | 0.08 | yes |
| whole | whole | −523.1130 | −498.1413 | −0.215 | C–O 1.16, C–O 1.16 | O–Rb 3.16, C–Tl 3.54 | 2.87 | 0.07 | yes |
| whole | whole | −523.1054 | −498.1413 | −0.207 | C–O 1.16, C–O 1.16 | O–K 2.90, C–Tl 3.46 | 2.73 | 0.13 | yes |
| whole | whole | −523.1044 | −498.1413 | −0.206 | C–O 1.16, C–O 1.16 | O–Rb 3.16, C–Tl 3.50 | 2.85 | 0.10 | yes |
| whole | whole | −523.0480 | −498.1413 | −0.150 | C–O 1.16, C–O 1.16 | C–Tl 3.49, O–Tl 3.64 | 3.22 | 0.12 | yes |
| whole | whole | −523.0358 | −498.1413 | −0.137 | C–O 1.16, C–O 1.16 | C–K 3.15, O–K 3.16 | 2.78 | 0.10 | yes |
| whole | whole | −523.0004 | −498.1413 | −0.102 | C–O 1.16, C–O 1.16 | O–Tl 3.69, C–Tl 3.72 | 3.51 | 0.05 | yes |
| whole | whole | −522.9888 | −498.1413 | −0.090 | C–O 1.16, C–O 1.16 | O–Rb 3.26, C–Rb 4.30 | 4.01 | 0.05 | yes |

#### CO

| Started | Ended | Energy (eV) | E_slab (eV) | Adsorption energy (eV) | Its bonds (Å) | Closest contacts (Å) | Height (Å) | Face's largest move (Å) | Counts |
| --- | --- | --- | --- | --- | --- | --- | --- | --- | --- |
| whole | whole | −514.3194 | −498.1413 | −0.139 | O–C 1.13 | C–O 2.60, O–O 2.99 | 2.38 | 0.06 | yes |
| whole | whole | −514.3142 | −498.1413 | −0.133 | O–C 1.13 | C–O 2.50, O–O 2.93 | 2.28 | 0.09 | yes |
| whole | whole | −514.3070 | −498.1413 | −0.126 | O–C 1.13 | C–O 2.58, O–O 2.96 | 2.34 | 0.09 | yes |
| whole | whole | −514.3034 | −498.1413 | −0.123 | O–C 1.13 | C–O 2.59, O–O 2.98 | 2.32 | 0.07 | yes |
| whole | whole | −514.2994 | −498.1413 | −0.119 | O–C 1.13 | O–Tl 5.27, C–Tl 5.91 | 5.37 | 0.02 | no: it left the face |
| whole | whole | −514.2636 | −498.1413 | −0.083 | O–C 1.13 | C–O 2.67, O–O 3.02 | 2.38 | 0.06 | yes |
| whole | whole | −514.2449 | −498.1413 | −0.064 | O–C 1.12 | C–O 3.42, O–Tl 3.70 | 2.93 | 0.10 | yes |
| whole | whole | −514.2123 | −498.1413 | −0.032 | O–C 1.12 | C–Tl 3.70, O–Tl 3.71 | 3.38 | 0.10 | yes |
| whole | whole | −514.2078 | −498.1413 | −0.027 | O–C 1.12 | C–Tl 3.77, O–Tl 3.83 | 3.40 | 0.07 | yes |
| whole | whole | −514.2009 | −498.1413 | −0.020 | O–C 1.12 | C–Tl 3.57, O–O 3.86 | 3.18 | 0.08 | yes |
| whole | whole | −514.1928 | −498.1413 | −0.012 | O–C 1.12 | O–K 3.28, C–K 3.33 | 2.84 | 0.11 | yes |
| whole | whole | −514.1928 | −498.1413 | −0.012 | O–C 1.13 | O–K 3.34, C–Tl 3.50 | 2.79 | 0.08 | yes |
| whole | whole | −514.1786 | −498.1413 | 0.002 | O–C 1.12 | C–Tl 3.51, O–O 3.54 | 3.04 | 0.13 | yes |
| whole | whole | −514.1417 | −498.1413 | 0.039 | O–C 1.12 | C–Rb 3.61, O–Rb 4.01 | 3.57 | 0.06 | yes |

#### NH₃

| Started | Ended | Energy (eV) | E_slab (eV) | Adsorption energy (eV) | Its bonds (Å) | Closest contacts (Å) | Height (Å) | Face's largest move (Å) | Counts |
| --- | --- | --- | --- | --- | --- | --- | --- | --- | --- |
| whole | whole | −519.3884 | −498.1413 | −0.470 | N–H 1.01, N–H 1.01, N–H 1.03 | H–O 1.87, N–O 2.87 | 2.24 | 0.09 | yes |
| whole | whole | −519.3871 | −498.1413 | −0.469 | N–H 1.01, N–H 1.01, N–H 1.03 | H–O 1.89, N–O 2.89 | 2.25 | 0.09 | yes |
| whole | whole | −519.3845 | −498.1413 | −0.466 | N–H 1.01, N–H 1.01, N–H 1.03 | H–O 1.92, N–O 2.90 | 2.27 | 0.13 | yes |
| whole | whole | −519.3832 | −498.1413 | −0.465 | N–H 1.01, N–H 1.01, N–H 1.03 | H–O 1.89, N–O 2.88 | 2.18 | 0.16 | yes |
| whole | whole | −519.3731 | −498.1413 | −0.455 | N–H 1.01, N–H 1.01, N–H 1.03 | H–O 1.87, N–O 2.87 | 2.31 | 0.09 | yes |
| whole | whole | −519.3652 | −498.1413 | −0.447 | N–H 1.01, N–H 1.01, N–H 1.02 | H–O 2.08, N–K 2.82 | 2.04 | 0.14 | yes |
| whole | whole | −519.3607 | −498.1413 | −0.443 | N–H 1.01, N–H 1.01, N–H 1.03 | H–O 1.88, N–O 2.88 | 2.34 | 0.08 | yes, though still falling |
| whole | whole | −519.3589 | −498.1413 | −0.441 | N–H 1.01, N–H 1.02, N–H 1.02 | H–O 2.23, N–K 2.79 | 2.08 | 0.12 | yes |
| whole | whole | −519.3355 | −498.1413 | −0.417 | N–H 1.01, N–H 1.01, N–H 1.03 | H–O 1.88, N–O 2.87 | 2.31 | 0.07 | yes |
| whole | whole | −519.3336 | −498.1413 | −0.416 | N–H 1.01, N–H 1.01, N–H 1.02 | H–O 1.96, N–K 2.85 | 2.04 | 0.11 | yes |
| whole | whole | −519.2344 | −498.1413 | −0.316 | N–H 1.01, N–H 1.01, N–H 1.03 | H–O 1.87, N–O 2.90 | 2.33 | 0.05 | yes |
| whole | whole | −519.1946 | −498.1413 | −0.277 | N–H 1.01, N–H 1.01, N–H 1.01 | N–K 2.85, H–K 3.12 | 2.86 | 0.06 | yes |
| whole | whole | −519.0254 | −498.1413 | −0.107 | N–H 1.01, N–H 1.01, N–H 1.01 | H–Tl 3.30, N–Tl 3.64 | 3.12 | 0.07 | yes |
| whole | whole | −519.0078 | −498.1413 | −0.090 | N–H 1.01, N–H 1.01, N–H 1.01 | H–Tl 3.04, N–Tl 3.61 | 3.34 | 0.09 | yes |

For the most strongly bound try, H₂O, E = −514.1622 − (−498.1413) − (−15.3019) = −0.719 eV. The whole search took 6 minutes on a machine with 60 CPU cores.

### The check in DFT

These lowest tries are run as they are in r²SCAN+rVV10, with a dipole correction, a 600 eV cutoff and a 2×2×1 mesh. Forces remain, since DFT relaxes nothing here and the held atoms never moved. For the clean slab VASP printed:

```
       N       E                     dE             d eps       ncg     rms          rms(c)
DAV:   1    -0.974187723451E+03   -0.97419E+03   -0.65227E-04  3480   0.703E-02    0.583E-01
DAV:   2    -0.974187736940E+03   -0.13489E-04   -0.30096E-05  1740   0.348E-02    0.557E-01
DAV:   3    -0.974187750263E+03   -0.13323E-04   -0.15699E-04  2355   0.691E-02    0.126E-01
DAV:   4    -0.974187705702E+03    0.44561E-04   -0.50875E-05  1710   0.664E-02    0.528E-02
DAV:   5    -0.974187712305E+03   -0.66029E-05   -0.18881E-05  1725   0.195E-02
   1 F= -.97418771E+03 E0= -.97418771E+03  d E =-.190331E-09

  FREE ENERGIE OF THE ION-ELECTRON SYSTEM (eV)
  ---------------------------------------------------
  free  energy   TOTEN  =      -974.18771230 eV

  energy  without entropy=     -974.18771230  energy(sigma->0) =     -974.18771230

 dipolmoment           0.000000      0.000000      0.729518 electrons x Angstroem
```

With H₂O:

```
       N       E                     dE             d eps       ncg     rms          rms(c)
DAV:   1    -0.995561755818E+03   -0.99556E+03   -0.38166E+01  3885   0.361E+01    0.533E+01
DAV:   2    -0.990467879241E+03    0.50939E+01   -0.24255E+01  4095   0.231E+01    0.275E+01
DAV:   3    -0.989989585549E+03    0.47829E+00   -0.39579E+00  4395   0.135E+01    0.755E+00
DAV:   4    -0.989945492802E+03    0.44093E-01   -0.18883E+00  3990   0.571E+00    0.502E+00
DAV:   5    -0.989931677449E+03    0.13815E-01   -0.26614E-01  4440   0.227E+00    0.353E+00
DAV:   6    -0.989932103297E+03   -0.42585E-03   -0.46584E-02  4545   0.110E+00    0.141E+00
DAV:   7    -0.989925771480E+03    0.63318E-02   -0.19446E-02  4410   0.744E-01    0.643E-01
DAV:   8    -0.989924910569E+03    0.86091E-03   -0.13113E-02  4545   0.459E-01    0.400E-01
DAV:   9    -0.989925559976E+03   -0.64941E-03   -0.43654E-03  4035   0.227E-01    0.515E-01
DAV:  10    -0.989926219297E+03   -0.65932E-03   -0.68896E-04  3915   0.936E-02    0.376E-01
DAV:  11    -0.989926493495E+03   -0.27420E-03   -0.35658E-04  3240   0.816E-02    0.136E-01
DAV:  12    -0.989926587542E+03   -0.94047E-04   -0.14028E-04  2325   0.536E-02    0.596E-02
DAV:  13    -0.989926767833E+03   -0.18029E-03   -0.51376E-05  1980   0.413E-02    0.727E-02
DAV:  14    -0.989926962138E+03   -0.19431E-03   -0.46277E-05  1980   0.365E-02    0.419E-02
DAV:  15    -0.989926999388E+03   -0.37250E-04   -0.28033E-05  1980   0.293E-02
   1 F= -.98992700E+03 E0= -.98992700E+03  d E =-.659140E-07

  FREE ENERGIE OF THE ION-ELECTRON SYSTEM (eV)
  ---------------------------------------------------
  free  energy   TOTEN  =      -989.92699939 eV

  energy  without entropy=     -989.92699932  energy(sigma->0) =     -989.92699936

 dipolmoment           0.000000      0.000000      0.805127 electrons x Angstroem

 POSITION                                       TOTAL-FORCE (eV/Angst)
 -----------------------------------------------------------------------------------
      4.11664      4.11143     21.06550         0.033290     -0.003359      0.097799
      4.12424      4.41984     19.52964        -0.042886     -0.003871      0.134873
      2.70156      4.68365      7.85543        -0.067390      0.053033     -0.082078
      6.80732      4.69012      7.86129        -0.056631      0.057835     -0.083936
      4.66612      2.68010      7.83964         0.043127     -0.050180     -0.063499
      0.62957      2.67948      7.85736         0.055343     -0.044064     -0.072588
      4.70061      6.79575      7.87579         0.053771     -0.050179     -0.064061
      2.67194      0.59468      7.87063        -0.047208      0.055964     -0.090932
      0.63149      6.79519      7.88086         0.051844     -0.080997     -0.063729
      6.77533      0.57306      7.86290        -0.067796      0.049645     -0.072705
      0.56369      0.54668      9.94179        -0.024806     -0.051831     -0.350282
      4.59748      0.55260      9.93737        -0.057008     -0.049009     -0.384372
      4.61160      4.61432      9.93740        -0.050810     -0.041992     -0.357258
      0.59816      4.62046      9.94506        -0.018862     -0.038826     -0.378108
      0.56438      6.74365     12.13773         0.092532     -0.232725     -1.425135
      2.61599      0.56035     12.14414        -0.310705      0.093080     -1.417512
      4.63048      6.73930     12.14473         0.001104     -0.264382     -1.459001
      2.64067      4.58962     12.14589        -0.193166      0.035716     -1.405166
      6.70894      0.55842     12.14984        -0.330933      0.226518     -1.465220
      4.60893      2.61253     12.15805         0.152168     -0.285044     -1.405893
      0.57120      2.61612     12.15966        -0.004874     -0.354628     -1.412069
      6.73521      4.59536     12.16543        -0.307008     -0.088825     -1.461286
      0.59613      4.61907     14.12655        -0.300555     -0.277447     -4.096182
      0.57443      0.59598     14.12690        -0.410141     -0.337571     -3.985251
      4.62749      0.59208     14.12796        -0.224636     -0.351734     -3.927530
      4.65982      4.62535     14.12832        -0.263270     -0.236074     -3.866087
      6.70438      4.64001     16.12938        -0.000094      0.071812     -0.158625
      0.54211      2.60792     16.15722         0.019452     -0.073299     -0.142883
      6.68021      0.58026     16.20686        -0.033729      0.032015     -0.137075
      4.62258      2.60951     16.13300         0.072328     -0.116876     -0.125135
      2.59149      0.52859     16.14253        -0.063643      0.059920     -0.156898
      2.63926      4.61017     16.20276        -0.107899      0.048428     -0.124695
      0.54122      6.71335     16.18025        -0.006245     -0.030708     -0.144352
      4.66863      6.71235     16.21270         0.084958      0.012666     -0.179540
      0.53328      4.63197     18.13229         0.002550     -0.091120     -0.158662
      0.58071      0.56135     18.12814         0.004504      0.011720     -0.119376
      4.74913      4.59951     18.13333        -0.120712     -0.044149     -0.259232
      4.55628      0.62270     18.14114        -0.085829     -0.089977     -0.198351
      3.52945      4.32888     20.34101        -0.050961     -0.034187     -0.116019
      2.51333      2.50416     10.11369         0.010021      0.000786      0.093386
      6.60762      2.49981     14.12591         0.040978      0.000997      0.919849
      2.51350      2.50404     14.12691         0.014846      0.014614      0.900575
      2.42502      2.51193     18.40047         0.031734      0.020266     -0.024842
      6.65390      6.62318     10.10159        -0.007985      0.007065      0.079732
      2.56223      6.63353     10.09359         0.001331      0.005555      0.082586
      2.54544      6.62047     14.12602         0.036066      0.045509      1.041502
      2.50081      6.59960     18.61275         0.024572      0.022253     -0.008910
      4.51321      0.43198      8.11109         0.127083      0.102656      0.419014
      0.43664      0.42827      8.11831        -0.017796      0.132895      0.358742
      4.53734      4.51346      8.10927         0.146850      0.023183      0.417910
      0.46259      4.51040      8.12074        -0.030273      0.015473      0.377088
      4.49857      4.46659     12.14074         0.344849      0.651846      5.626707
      0.41985      4.46373     12.14508         0.561923      0.649701      5.829180
      4.47228      0.40098     12.14848         0.406164      0.320419      5.791503
      0.39092      0.39824     12.15428         0.691182      0.361001      5.763822
      4.47418      0.41674     16.34033        -0.029987      0.000368      0.504972
      4.52453      4.48227     16.31005        -0.001608     -0.017281      0.513030
      0.41132      0.40636     16.33913         0.095953     -0.018319      0.442824
      0.42739      4.48712     16.34202         0.107427      0.002569      0.393653
      6.61528      2.49807     10.18335         0.006099      0.003258      0.112613
      6.62020      6.58904     14.13336         0.011310      0.025934      1.377962
      6.61132      6.45020     18.32027         0.006126      0.058648      0.111974
      6.57065      2.25951     18.43159         0.003960      0.085305      0.053182
 -----------------------------------------------------------------------------------
    total drift:                                0.019989      0.006113      0.108158
```

For H₂O alone:

```
  FREE ENERGIE OF THE ION-ELECTRON SYSTEM (eV)
  ---------------------------------------------------
  free  energy   TOTEN  =       -15.06444121 eV

  energy  without entropy=      -15.06444121  energy(sigma->0) =      -15.06444121
```

So E = −989.9270 − (−974.1877) − (−15.0644) = −0.675 eV, against PET-MAD's −0.719. The largest force on the molecule's atoms is 0.14 eV/Å.

With NH₃:

```
       N       E                     dE             d eps       ncg     rms          rms(c)
DAV:   1     0.875452958961E+04    0.87545E+04   -0.25614E+05  2640   0.172E+03
DAV:   2     0.109408683101E+04   -0.76604E+04   -0.70729E+04  3405   0.741E+02
DAV:   3    -0.110835917639E+04   -0.22024E+04   -0.21249E+04  4200   0.411E+02
DAV:   4    -0.135455594902E+04   -0.24620E+03   -0.24203E+03  4680   0.176E+02
DAV:   5    -0.136997419739E+04   -0.15418E+02   -0.15202E+02  4740   0.471E+01
DAV:   6    -0.137200745128E+04   -0.20333E+01   -0.20186E+01  4950   0.137E+01    0.368E+02
DAV:   7    -0.110953726026E+04    0.26247E+03   -0.26963E+01  3765   0.341E+01    0.228E+02
DAV:   8    -0.103707146774E+04    0.72466E+02   -0.69736E+01  4845   0.303E+01    0.127E+02
DAV:   9    -0.101797479403E+04    0.19097E+02   -0.28371E+01  4605   0.158E+01    0.136E+02
DAV:  10    -0.100197459074E+04    0.16000E+02   -0.22281E+01  4800   0.151E+01    0.107E+02
DAV:  11    -0.996797357289E+03    0.51772E+01   -0.14956E+01  4335   0.119E+01    0.758E+01
DAV:  12    -0.996112935252E+03    0.68442E+00   -0.54514E+00  4470   0.874E+00    0.369E+01
DAV:  13    -0.996270232881E+03   -0.15730E+00   -0.20249E+00  4350   0.491E+00    0.268E+01
DAV:  14    -0.996185038894E+03    0.85194E-01   -0.30507E-01  4710   0.228E+00    0.237E+01
DAV:  15    -0.995969641574E+03    0.21540E+00   -0.26666E+00  4215   0.356E+00    0.281E+01
DAV:  16    -0.995833098048E+03    0.13654E+00   -0.35542E+00  4230   0.256E+00    0.231E+01
DAV:  17    -0.995604703906E+03    0.22839E+00   -0.29531E-01  4155   0.164E+00    0.221E+01
DAV:  18    -0.995604382815E+03    0.32109E-03   -0.43242E-02  4515   0.806E-01    0.203E+01
DAV:  19    -0.995560917511E+03    0.43465E-01   -0.22916E-02  4455   0.599E-01    0.186E+01
DAV:  20    -0.995360497951E+03    0.20042E+00   -0.54001E-01  3795   0.213E+00    0.990E+00
DAV:  21    -0.995286057948E+03    0.74440E-01   -0.84015E-02  4530   0.111E+00    0.859E+00
DAV:  22    -0.995248295899E+03    0.37762E-01   -0.11636E-02  4725   0.345E-01    0.100E+01
DAV:  23    -0.995257945971E+03   -0.96501E-02   -0.10836E-02  4455   0.377E-01    0.126E+01
DAV:  24    -0.995114856520E+03    0.14309E+00   -0.74277E-02  4350   0.117E+00    0.614E+00
DAV:  25    -0.995063849498E+03    0.51007E-01   -0.35401E-02  4035   0.669E-01    0.371E+00
DAV:  26    -0.995056040405E+03    0.78091E-02   -0.63385E-03  4230   0.329E-01    0.406E+00
DAV:  27    -0.995034191479E+03    0.21849E-01   -0.23991E-03  4485   0.145E-01    0.365E+00
DAV:  28    -0.994994882184E+03    0.39309E-01   -0.12324E-02  4470   0.397E-01    0.964E-01
DAV:  29    -0.994929554241E+03    0.65328E-01   -0.19767E-02  4230   0.453E-01    0.966E-01
DAV:  30    -0.994892511965E+03    0.37042E-01   -0.11004E-02  4170   0.313E-01    0.144E+00
DAV:  31    -0.994873599479E+03    0.18912E-01   -0.60204E-03  4380   0.266E-01    0.143E+00
DAV:  32    -0.994837574122E+03    0.36025E-01   -0.15749E-02  4065   0.450E-01    0.205E+00
DAV:  33    -0.994812338753E+03    0.25235E-01   -0.19406E-02  4005   0.408E-01    0.203E+00
DAV:  34    -0.994797897228E+03    0.14442E-01   -0.18600E-02  4215   0.667E-01    0.193E+00
DAV:  35    -0.994799800651E+03   -0.19034E-02   -0.23718E-02  4200   0.581E-01    0.133E+00
DAV:  36    -0.994799736198E+03    0.64453E-04   -0.66654E-03  3720   0.234E-01    0.143E+00
DAV:  37    -0.994800300109E+03   -0.56391E-03   -0.78430E-04  3615   0.802E-02    0.150E+00
DAV:  38    -0.994796828460E+03    0.34716E-02   -0.11356E-03  3600   0.114E-01    0.993E-01
DAV:  39    -0.994790054915E+03    0.67735E-02   -0.36293E-03  4230   0.189E-01    0.658E-01
DAV:  40    -0.994787523838E+03    0.25311E-02   -0.12952E-03  3525   0.108E-01    0.503E-01
DAV:  41    -0.994786822507E+03    0.70133E-03   -0.23006E-04  2745   0.500E-02    0.442E-01
DAV:  42    -0.994782167840E+03    0.46547E-02   -0.22577E-03  3810   0.194E-01    0.665E-01
DAV:  43    -0.994778927899E+03    0.32399E-02   -0.26867E-03  3975   0.195E-01    0.851E-01
DAV:  44    -0.994778086852E+03    0.84105E-03   -0.13498E-03  3585   0.112E-01    0.700E-01
DAV:  45    -0.994778243796E+03   -0.15694E-03   -0.28107E-04  2685   0.791E-02    0.440E-01
DAV:  46    -0.994777022907E+03    0.12209E-02   -0.77985E-04  3555   0.144E-01    0.399E-01
DAV:  47    -0.994777029011E+03   -0.61045E-05   -0.75101E-04  3525   0.993E-02    0.234E-01
DAV:  48    -0.994777727857E+03   -0.69885E-03   -0.16500E-04  2355   0.624E-02    0.262E-01
DAV:  49    -0.994777468840E+03    0.25902E-03   -0.10517E-03  3345   0.209E-01    0.169E-01
DAV:  50    -0.994777452842E+03    0.15998E-04   -0.12136E-03  3765   0.106E-01    0.265E-01
DAV:  51    -0.994777448831E+03    0.40110E-05   -0.13129E-04  2430   0.425E-02
   1 F= -.99477745E+03 E0= -.99477745E+03  d E =-.888254E-10

  FREE ENERGIE OF THE ION-ELECTRON SYSTEM (eV)
  ---------------------------------------------------
  free  energy   TOTEN  =      -994.77744883 eV

  energy  without entropy=     -994.77744883  energy(sigma->0) =     -994.77744883

 dipolmoment           0.000000      0.000000      0.742683 electrons x Angstroem

 POSITION                                       TOTAL-FORCE (eV/Angst)
 -----------------------------------------------------------------------------------
      0.22249      7.07967     21.02631        -0.112569     -0.087202      0.037974
      0.75155      0.31111     21.48886        -0.000630      0.064599      0.126163
      0.61441      8.20184     19.89373         0.003713     -0.037237      0.129374
      0.90067      7.79193     20.79341         0.067543      0.058888     -0.190685
      2.70156      4.68365      7.85543        -0.074150      0.054295     -0.080716
      6.80732      4.69012      7.86129        -0.052272      0.057813     -0.080891
      4.66612      2.68010      7.83964         0.045354     -0.058877     -0.061083
      0.62957      2.67948      7.85736         0.054531     -0.048124     -0.070973
      4.70061      6.79575      7.87579         0.054101     -0.043297     -0.061126
      2.67194      0.59468      7.87063        -0.047889      0.054385     -0.088647
      0.63149      6.79519      7.88086         0.051378     -0.073364     -0.060851
      6.77533      0.57306      7.86290        -0.060401      0.048173     -0.070118
      0.56369      0.54668      9.94179        -0.024577     -0.053297     -0.326851
      4.59748      0.55260      9.93737        -0.054086     -0.050599     -0.357025
      4.61160      4.61432      9.93740        -0.042380     -0.036652     -0.361798
      0.59816      4.62046      9.94506        -0.020344     -0.036694     -0.369923
      0.56438      6.74365     12.13773         0.089343     -0.207780     -1.419956
      2.61599      0.56035     12.14414        -0.296531      0.087290     -1.407344
      4.63048      6.73930     12.14473         0.007398     -0.228401     -1.445499
      2.64067      4.58962     12.14589        -0.219820      0.041010     -1.403468
      6.70894      0.55842     12.14984        -0.328140      0.216051     -1.446119
      4.60893      2.61253     12.15805         0.156629     -0.333334     -1.404215
      0.57120      2.61612     12.15966        -0.007520     -0.375027     -1.405217
      6.73521      4.59536     12.16543        -0.295101     -0.085405     -1.465218
      0.59613      4.61907     14.12655        -0.379933     -0.253856     -4.068587
      0.57443      0.59598     14.12690        -0.395336     -0.365758     -3.904953
      4.62749      0.59208     14.12796        -0.216837     -0.365821     -3.914007
      4.65982      4.62535     14.12832        -0.182525     -0.246700     -3.974955
      6.71378      4.64701     16.18980        -0.068013      0.037595     -0.168278
      0.54042      2.60164     16.13908         0.012285     -0.053485     -0.172032
      6.68629      0.55992     16.18788        -0.111886      0.063336     -0.164483
      4.63702      2.59026     16.14156         0.073730     -0.059402     -0.141900
      2.59879      0.52586     16.15310        -0.037821      0.060821     -0.172512
      2.62598      4.58892     16.15284        -0.061763      0.058869     -0.150816
      0.55551      6.71826     16.20367         0.003613     -0.111849     -0.156298
      4.67553      6.70146     16.20385         0.055945     -0.045781     -0.164389
      0.61535      4.58948     18.13691        -0.026619     -0.051824     -0.174074
      0.56148      0.61612     18.12849         0.021217     -0.025354     -0.242763
      4.62603      4.57931     18.13648        -0.068570     -0.064983     -0.244831
      4.57875      0.59701     18.13184        -0.053670     -0.055600     -0.225933
      2.51333      2.50416     10.11369         0.010758      0.004336      0.084656
      6.60762      2.49981     14.12591         0.045769      0.015841      0.913947
      2.51350      2.50404     14.12691         0.026023      0.017584      0.880487
      2.51045      2.49045     18.30578        -0.013243      0.015672     -0.025676
      6.65390      6.62318     10.10159        -0.009213      0.001769      0.070435
      2.56223      6.63353     10.09359         0.002071      0.000919      0.075057
      2.54544      6.62047     14.12602         0.035422      0.033389      1.029831
      2.59867      6.60006     18.55805        -0.055764      0.030822      0.049684
      4.51321      0.43198      8.11109         0.120999      0.103002      0.395647
      0.43664      0.42827      8.11831        -0.020169      0.130729      0.338270
      4.53734      4.51346      8.10927         0.144377      0.019988      0.403658
      0.46259      4.51040      8.12074        -0.027389      0.010313      0.361789
      4.49857      4.46659     12.14074         0.348297      0.646566      5.665576
      0.41985      4.46373     12.14508         0.570759      0.644088      5.817914
      4.47228      0.40098     12.14848         0.389435      0.324882      5.704216
      0.39092      0.39824     12.15428         0.690543      0.357412      5.715408
      4.48473      0.41029     16.32717        -0.028937      0.021793      0.568120
      4.51841      4.47570     16.32061        -0.073619     -0.041305      0.601259
      0.40412      0.40154     16.33531         0.140506      0.043056      0.508695
      0.45750      4.47498     16.34701         0.133385      0.006861      0.483997
      6.61528      2.49807     10.18335         0.001021      0.015725      0.107064
      6.62020      6.58904     14.13336         0.010703     -0.015740      1.378907
      6.54936      6.36067     18.29599         0.060518      0.117270      0.132935
      6.52725      2.32105     18.40076         0.040351      0.047606      0.063149
 -----------------------------------------------------------------------------------
    total drift:                               -0.006644      0.016222      0.184812
```

For NH₃ alone:

```
  FREE ENERGIE OF THE ION-ELECTRON SYSTEM (eV)
  ---------------------------------------------------
  free  energy   TOTEN  =       -20.19720939 eV

  energy  without entropy=      -20.19720939  energy(sigma->0) =      -20.19720939
```

So E = −994.7774 − (−974.1877) − (−20.1972) = −0.393 eV, against PET-MAD's −0.470. The largest force on the molecule's atoms is 0.21 eV/Å.

With CO₂:

```
       N       E                     dE             d eps       ncg     rms          rms(c)
DAV:   1    -0.100086218158E+04   -0.10009E+04   -0.19229E+01  3825   0.180E+01    0.601E+01
DAV:   2    -0.100416960579E+04   -0.33074E+01   -0.11331E+02  4935   0.273E+01    0.265E+01
DAV:   3    -0.100077510086E+04    0.33945E+01   -0.94022E+00  4470   0.272E+01    0.986E+00
DAV:   4    -0.999857591080E+03    0.91751E+00   -0.51835E+00  4740   0.868E+00    0.847E+00
DAV:   5    -0.999821582953E+03    0.36008E-01   -0.84708E-01  4755   0.262E+00    0.723E+00
DAV:   6    -0.999812683008E+03    0.88999E-02   -0.14434E-01  4620   0.154E+00    0.384E+00
DAV:   7    -0.999719613639E+03    0.93069E-01   -0.14820E-01  4710   0.256E+00    0.384E+00
DAV:   8    -0.999716778850E+03    0.28348E-02   -0.91611E-02  4830   0.844E-01    0.253E+00
DAV:   9    -0.999718503350E+03   -0.17245E-02   -0.10355E-02  4710   0.392E-01    0.187E+00
DAV:  10    -0.999715653433E+03    0.28499E-02   -0.51247E-03  4680   0.354E-01    0.101E+00
DAV:  11    -0.999714023470E+03    0.16300E-02   -0.93543E-03  4725   0.446E-01    0.500E-01
DAV:  12    -0.999714621689E+03   -0.59822E-03   -0.50768E-03  4650   0.207E-01    0.110E+00
DAV:  13    -0.999714739147E+03   -0.11746E-03   -0.57795E-04  3900   0.909E-02    0.711E-01
DAV:  14    -0.999714561113E+03    0.17803E-03   -0.12109E-03  4080   0.161E-01    0.302E-01
DAV:  15    -0.999714580097E+03   -0.18984E-04   -0.24695E-04  3195   0.813E-02
   1 F= -.99971458E+03 E0= -.99971458E+03  d E =-.679574E-09

  FREE ENERGIE OF THE ION-ELECTRON SYSTEM (eV)
  ---------------------------------------------------
  free  energy   TOTEN  =      -999.71458010 eV

  energy  without entropy=     -999.71458010  energy(sigma->0) =     -999.71458010

 dipolmoment           0.000000      0.000000      0.791914 electrons x Angstroem

 POSITION                                       TOTAL-FORCE (eV/Angst)
 -----------------------------------------------------------------------------------
      0.88914      0.66749     20.74859        -0.055480      0.006091      0.086551
      2.70156      4.68365      7.85543        -0.072018      0.054089     -0.088064
      6.80732      4.69012      7.86129        -0.054653      0.058273     -0.089863
      4.66612      2.68010      7.83964         0.044356     -0.055176     -0.069354
      0.62957      2.67948      7.85736         0.055056     -0.045507     -0.078712
      4.70061      6.79575      7.87579         0.054153     -0.047602     -0.070048
      2.67194      0.59468      7.87063        -0.048650      0.055663     -0.097350
      0.63149      6.79519      7.88086         0.051525     -0.079623     -0.069455
      6.77533      0.57306      7.86290        -0.066272      0.049267     -0.079064
      0.56369      0.54668      9.94179        -0.026294     -0.052948     -0.359878
      4.59748      0.55260      9.93737        -0.055797     -0.050510     -0.396781
      4.61160      4.61432      9.93740        -0.045297     -0.037608     -0.395782
      0.59816      4.62046      9.94506        -0.022236     -0.038367     -0.387756
      0.56438      6.74365     12.13773         0.087288     -0.235022     -1.427306
      2.61599      0.56035     12.14414        -0.309992      0.092764     -1.422303
      4.63048      6.73930     12.14473         0.009229     -0.244689     -1.460356
      2.64067      4.58962     12.14589        -0.238755      0.038814     -1.414261
      6.70894      0.55842     12.14984        -0.332946      0.222906     -1.465257
      4.60893      2.61253     12.15805         0.158703     -0.326791     -1.419300
      0.57120      2.61612     12.15966        -0.008215     -0.349699     -1.411346
      6.73521      4.59536     12.16543        -0.277855     -0.085389     -1.467950
      0.59613      4.61907     14.12655        -0.368757     -0.265188     -4.070857
      0.57443      0.59598     14.12690        -0.416177     -0.351890     -3.936542
      4.62749      0.59208     14.12796        -0.211886     -0.341729     -3.896267
      4.65982      4.62535     14.12832        -0.228931     -0.260862     -3.956710
      6.70142      4.64714     16.16571        -0.044964      0.051538     -0.080380
      0.53126      2.60728     16.14829         0.043375     -0.008817     -0.122958
      6.68563      0.57521     16.21219        -0.100690      0.040231     -0.097412
      4.63715      2.59986     16.16575         0.049911     -0.000184     -0.128783
      2.59761      0.53239     16.14512        -0.014026      0.079611     -0.146638
      2.62017      4.60484     16.16748        -0.012147      0.032291     -0.119213
      0.54635      6.72150     16.18817         0.010526     -0.065949     -0.112294
      4.66820      6.71248     16.20318         0.069515     -0.035381     -0.112757
      0.57963      4.61585     18.13074        -0.018178     -0.064421     -0.135557
      0.60632      0.57833     18.13505        -0.007893      0.003050     -0.023885
      4.62974      4.60697     18.14595        -0.071345     -0.069373     -0.193904
      4.54711      0.59610     18.15303        -0.057112     -0.066212     -0.225052
      1.08781      1.81082     20.72614         0.068139      0.244540     -0.026416
      0.75883      7.73534     20.87502        -0.015661     -0.243577     -0.025599
      2.51333      2.50416     10.11369         0.012937      0.003397      0.092384
      6.60762      2.49981     14.12591         0.028435      0.014109      0.921007
      2.51350      2.50404     14.12691         0.029891      0.025186      0.887569
      2.49506      2.55579     18.30338        -0.010495     -0.019768     -0.043101
      6.65390      6.62318     10.10159        -0.008349      0.006623      0.085429
      2.56223      6.63353     10.09359         0.002262      0.004553      0.088900
      2.54544      6.62047     14.12602         0.042483      0.062744      1.025269
      2.53377      6.59004     18.52131         0.008880      0.022018      0.002527
      4.51321      0.43198      8.11109         0.126874      0.102215      0.428612
      0.43664      0.42827      8.11831        -0.019240      0.132001      0.367368
      4.53734      4.51346      8.10927         0.146936      0.024663      0.433774
      0.46259      4.51040      8.12074        -0.030579      0.015661      0.385794
      4.49857      4.46659     12.14074         0.349355      0.658780      5.745355
      0.41985      4.46373     12.14508         0.568842      0.647394      5.820915
      4.47228      0.40098     12.14848         0.400561      0.328372      5.800732
      0.39092      0.39824     12.15428         0.701588      0.360602      5.800408
      4.48258      0.42340     16.34592        -0.069442     -0.033144      0.456442
      4.51782      4.49587     16.33445        -0.067748     -0.042820      0.399972
      0.41099      0.41547     16.35008         0.079068     -0.043386      0.291206
      0.44087      4.49164     16.34118         0.071502     -0.040183      0.352154
      6.61528      2.49807     10.18335         0.001941      0.005847      0.118467
      6.62020      6.58904     14.13336        -0.002348      0.021792      1.374426
      6.57071      6.41140     18.33401         0.055464      0.097402      0.104384
      6.50410      2.36211     18.38462         0.061633      0.039330      0.054874
 -----------------------------------------------------------------------------------
    total drift:                                0.008433     -0.011094      0.074681
```

For CO₂ alone:

```
  FREE ENERGIE OF THE ION-ELECTRON SYSTEM (eV)
  ---------------------------------------------------
  free  energy   TOTEN  =       -25.19075556 eV

  energy  without entropy=      -25.19075556  energy(sigma->0) =      -25.19075556
```

So E = −999.7146 − (−974.1877) − (−25.1908) = −0.336 eV, against PET-MAD's −0.298. The largest force on the molecule's atoms is 0.26 eV/Å.

With H₂O, split:

```
       N       E                     dE             d eps       ncg     rms          rms(c)
DAV:   1    -0.988984450426E+03   -0.98898E+03   -0.14107E-03  3855   0.116E-01    0.608E-01
DAV:   2    -0.989006001806E+03   -0.21551E-01   -0.19604E-01  3435   0.419E-01    0.162E+00
DAV:   3    -0.988980570658E+03    0.25431E-01   -0.10174E-01  3465   0.444E-01    0.626E-01
DAV:   4    -0.988984386958E+03   -0.38163E-02   -0.33505E-03  2820   0.135E-01    0.684E-01
DAV:   5    -0.988984690854E+03   -0.30390E-03   -0.10753E-03  3585   0.905E-02    0.608E-01
DAV:   6    -0.988986192543E+03   -0.15017E-02   -0.19078E-03  3900   0.119E-01    0.498E-01
DAV:   7    -0.988983703928E+03    0.24886E-02   -0.27342E-03  2865   0.137E-01    0.222E-01
DAV:   8    -0.988984102241E+03   -0.39831E-03   -0.90276E-04  3495   0.653E-02    0.105E-01
DAV:   9    -0.988984234974E+03   -0.13273E-03   -0.10458E-04  2415   0.352E-02    0.968E-02
DAV:  10    -0.988984287483E+03   -0.52509E-04   -0.13013E-04  2010   0.293E-02
   1 F= -.98898429E+03 E0= -.98898078E+03  d E =-.701117E-02

  FREE ENERGIE OF THE ION-ELECTRON SYSTEM (eV)
  ---------------------------------------------------
  free  energy   TOTEN  =      -988.98428748 eV

  energy  without entropy=     -988.97727631  energy(sigma->0) =     -988.98078190

 dipolmoment           0.000000      0.000000      0.909284 electrons x Angstroem

 POSITION                                       TOTAL-FORCE (eV/Angst)
 -----------------------------------------------------------------------------------
      4.06630      2.19732     21.41739         0.013424     -0.042639      0.151536
      7.99500      1.08856     18.62470         0.019669     -0.013287     -0.052285
      2.70156      4.68365      7.85543        -0.136057      0.050050     -0.062544
      6.80732      4.69012      7.86129        -0.091546      0.047108     -0.056085
      4.66612      2.68010      7.83964         0.054639     -0.119599     -0.033974
      0.62957      2.67948      7.85736         0.038927     -0.105405     -0.047424
      4.70061      6.79575      7.87579         0.053975     -0.094841     -0.038955
      2.67194      0.59468      7.87063        -0.116440      0.048231     -0.068858
      0.63149      6.79519      7.88086         0.037802     -0.099361     -0.039038
      6.77533      0.57306      7.86290        -0.079351      0.049091     -0.042773
      0.56369      0.54668      9.94179        -0.049697     -0.069670      0.089509
      4.59748      0.55260      9.93737        -0.043536     -0.049055     -0.102659
      4.61160      4.61432      9.93740        -0.041630     -0.045835     -0.110231
      0.59816      4.62046      9.94506        -0.036138     -0.040621     -0.080603
      0.56438      6.74365     12.13773         0.080249      0.029864     -1.316213
      2.61599      0.56035     12.14414        -0.458937      0.082210     -1.323204
      4.63048      6.73930     12.14473         0.011909     -0.227316     -1.403781
      2.64067      4.58962     12.14589        -0.258157      0.045910     -1.350422
      6.70894      0.55842     12.14984        -0.031884      0.190971     -1.337218
      4.60893      2.61253     12.15805         0.153509     -0.312126     -1.355987
      0.57120      2.61612     12.15966        -0.011348     -0.460911     -1.299806
      6.73521      4.59536     12.16543        -0.215315     -0.080526     -1.404274
      0.59613      4.61907     14.12655        -0.309155     -0.211326     -3.933311
      0.57443      0.59598     14.12690        -0.333750     -0.301383     -3.271181
      4.62749      0.59208     14.12796        -0.231071     -0.417054     -3.833623
      4.65982      4.62535     14.12832        -0.199185     -0.176428     -3.881040
      6.72303      4.66175     16.11981        -0.035688      0.073986     -0.064785
      0.55634      2.58165     16.13060         0.024321      0.023648     -0.087627
      6.73391      0.55582     16.14337        -0.073990      0.017683     -0.074069
      4.62178      2.58709     16.07997         0.022544     -0.066894     -0.066505
      2.57158      0.53387     16.20322         0.019928      0.042367     -0.120500
      2.63746      4.60570     16.17370        -0.051726      0.041672     -0.060883
      0.57752      6.77793     16.18832        -0.007777     -0.089984     -0.090124
      4.67508      6.73324     16.23390         0.057312     -0.034930     -0.111416
      0.57268      4.66001     18.11288        -0.015704     -0.069697     -0.080553
      0.54751      0.61067     18.21512        -0.001537     -0.085047     -0.072060
      4.70808      4.51979     18.13760        -0.085290     -0.077983     -0.094230
      4.61169      0.63512     18.14251         0.017450      0.016574     -0.035720
      3.95335      2.68142     20.59752        -0.000914      0.089750     -0.181581
      2.51333      2.50416     10.11369         0.019271      0.007389      0.019423
      6.60762      2.49981     14.12591        -0.043266      0.086403      0.854175
      2.51350      2.50404     14.12691         0.106056      0.066957      0.854624
      2.40674      2.58423     18.54669         0.039400     -0.004433     -0.077325
      6.65390      6.62318     10.10159        -0.030359     -0.011172     -0.008970
      2.56223      6.63353     10.09359         0.015244     -0.008290     -0.001167
      2.54544      6.62047     14.12602         0.160909     -0.008785      1.039958
      2.56539      6.60987     18.55128         0.015394      0.008098      0.033861
      4.51321      0.43198      8.11109         0.162904      0.158685      0.216282
      0.43664      0.42827      8.11831         0.033718      0.170521      0.120842
      4.53734      4.51346      8.10927         0.191751      0.094188      0.234400
      0.46259      4.51040      8.12074         0.037507      0.068755      0.176638
      4.49857      4.46659     12.14074         0.344028      0.638298      5.475491
      0.41985      4.46373     12.14508         0.545803      0.595402      5.555459
      4.47228      0.40098     12.14848         0.360870      0.326460      5.617262
      0.39092      0.39824     12.15428         0.573277      0.242717      4.779839
      4.46994      0.44007     16.36286        -0.073905      0.007272      0.222493
      4.52591      4.44491     16.31750        -0.047697     -0.038372      0.276210
      0.38756      0.42845     16.22426         0.063937      0.012445      0.434022
      0.43379      4.44665     16.33837         0.126612     -0.032314      0.192980
      6.61528      2.49807     10.18335        -0.026037      0.024879     -0.012677
      6.62020      6.58904     14.13336        -0.165583     -0.110518      1.335307
      6.58225      6.30946     18.36525        -0.002313      0.127407      0.066649
      5.86334      2.52945     19.38887        -0.097359      0.020808     -0.061275
 -----------------------------------------------------------------------------------
    total drift:                                0.027565     -0.010681     -0.019636
```

So E = −988.9808 − (−974.1877) − (−15.0644) = 0.271 eV, against PET-MAD's 0.131. The largest force on the molecule's atoms is 0.20 eV/Å.

### Result

| Molecule | PET-MAD (eV) | DFT at that geometry, where checked (eV) | Closest contacts (Å) |
| --- | --- | --- | --- |
| H₂O | −0.72 | −0.67 | H–O 1.54, O–O 2.54 |
| NH₃ | −0.47 | −0.39 | H–O 1.87, N–O 2.87 |
| CO₂ | −0.30 | −0.34 | C–O 2.63, O–K 2.90 |
| CO | −0.14 |  | C–O 2.60, O–O 2.99 |
| H₂O, split | 0.13 | 0.27 | H–O 0.97, O–Tl 2.27 |

DFT differs from PET-MAD by +0.04, +0.08, −0.04 and +0.14 eV. The largest in size, 0.14 eV, is taken as PET-MAD's error bar for the molecules that were checked.

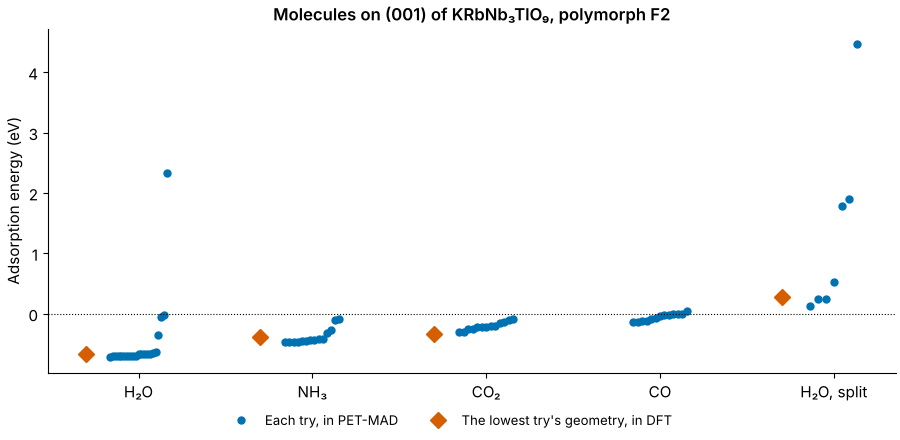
The adsorption energy at the end of each try that counts. Below zero the molecule is bound.

### Limits

These are static energies at 0 K for one molecule in each cell, with no zero-point energy or entropy. No barrier to splitting was calculated, and a search from random starts can miss the lowest site. Molecules with a spin, such as O₂, were left out, as PET-MAD has none. CO₂ was only started straight, and its lowest try stayed nearly so. Bent and bonded to the face, it might bind far more strongly. Under H₂O, split, an atom of the face moves 1.2 Å. Spin–orbit coupling is left out, though it is strong in Tl.

## Dopants and hydrogen in polymorph F2 of KRbNb₃TlO₉

### The set-up

A dopant is useful if it takes a site as an ion of another charge, and leaves its spare electron or hole in a band. For each of the crystal's ions, the ion of one charge more or less that is nearest to it in tabulated radius, from a list of common dopants, was tried where one was near enough. Hydrogen, which gets into most crystals, was put between the sites.

The supercell of 120 atoms, the settings of VASP's r²SCAN+rVV10, the formation energy and the crystal's chemical potentials are those of the native point defects. There the perfect cell's energy was −1881.3709 eV, and HSE06's band edges gave E_v = 1.771 eV and a gap of 1.82 eV.

### The dopants' chemical potentials

Each dopant is as rich as it can be without forming its pure element, or one of a few of its binaries with the crystal's elements. Unlike the crystal's own competing phases, these keep their calculated energies. Its other compounds weren't calculated, and any that form first would raise its formation energy, so these values favour dissolving it. The transition levels don't depend on that. A substitute was tried ionised and neutral, and with one more carrier if the neutral one kept its first, since two carriers together can be cheaper than one.

VASP's last line for each pure dopant is this, with the cell that it's for.

```
Ba2     1 F= -.52395586E+02 E0= -.52390781E+02  d E =-.961062E-02
Ti3     1 F= -.38146896E+02 E0= -.38141711E+02  d E =-.103708E-01
W1      1 F= -.51384780E+02 E0= -.51384400E+02  d E =-.758999E-03
N8      1 F= -.71353963E+02 E0= -.71353963E+02  d E =-.110970E-37
F4      1 F= -.11426469E+02 E0= -.11426469E+02  d E =-.148604E-58
H2      1 F= -.68199768E+01 E0= -.68199768E+01  d E =-.303716E-40
```

So for each atom they have −26.1954 eV for Ba, −12.7139 eV for Ti, −51.3844 eV for W, −8.9192 eV for N, −2.8566 eV for F and −3.4100 eV for H.

For the binaries it printed these.

```
Ba1O1       1 F= -.37453934E+02 E0= -.37453934E+02  d E =-.368773E-23
Ba1O2       1 F= -.43996353E+02 E0= -.43996353E+02  d E =-.611384E-14
Ti2O4       1 F= -.68487435E+02 E0= -.68487435E+02  d E =-.803942E-52
Ti6O10      1 F= -.18584484E+03 E0= -.18582203E+03  d E =-.456077E-01  mag=     3.4111
Ti4O6       1 F= -.11733633E+03 E0= -.11733001E+03  d E =-.126399E-01
W4O12       1 F= -.31034371E+03 E0= -.31034371E+03  d E =-.831837E-52
W4O8        1 F= -.27681907E+03 E0= -.27681461E+03  d E =-.892640E-02
K2N6        1 F= -.66963519E+02 E0= -.66963519E+02  d E =-.483093E-30
Rb2N6       1 F= -.82749395E+02 E0= -.82749395E+02  d E =-.224290E-26
Nb6N10      1 F= -.25226949E+03 E0= -.25226949E+03  d E =-.300217E-15
Nb2N2       1 F= -.72022260E+02 E0= -.72020811E+02  d E =-.289777E-02
K1F1        1 F= -.14387787E+02 E0= -.14387787E+02  d E =-.769100E-11
K4F12       1 F= -.82069831E+02 E0= -.82069831E+02  d E =-.781437E-22
F1Rb1       1 F= -.22216716E+02 E0= -.22216716E+02  d E =-.232839E-11
Nb4F20      1 F= -.23115054E+03 E0= -.23115054E+03  d E =-.956431E-17
Tl2F2       1 F= -.11882166E+03 E0= -.11882166E+03  d E =-.454561E-11
F12Tl4      1 F= -.27775255E+03 E0= -.27775255E+03  d E =-.247766E-13
K1H1        1 F= -.97213915E+01 E0= -.97213915E+01  d E =-.415489E-13
Rb1H1       1 F= -.17584816E+02 E0= -.17584816E+02  d E =-.484431E-33
Nb1H2       1 F= -.32155070E+02 E0= -.32152262E+02  d E =-.561627E-02
H8O4        1 F= -.62948290E+02 E0= -.62948290E+02  d E =-.252771E-42
```

A binary D_m X_n with a formation energy ΔH from the pure elements allows at most Δμ(D) = (ΔH − n Δμ(X))/m.

| Binary | ΔH (eV for its formula) | Most Δμ of the dopant, O-rich (eV) | Most Δμ of the dopant, O-poor (eV) |
|---|---|---|---|
| BaO | −5.58 | −4.28 | −3.24 |
| BaO₂ | −6.45 | −3.84 | −1.77 |
| TiO₂ | −10.18 | −7.57 | −5.50 |
| Ti₃O₅ | −26.39 | −6.62 | −4.90 |
| Ti₂O₃ | −16.21 | −6.15 | −4.60 |
| WO₃ | −9.17 | −5.26 | −2.16 |
| WO₂ | −6.47 | −3.86 | −1.79 |
| KN₃ | −1.01 | 0.60 | 0.45 |
| RbN₃ | −0.98 | 0.50 | 0.35 |
| Nb₃N₅ | −7.93 | 2.59 | 0.99 |
| NbN | −2.56 | 4.40 | 1.74 |
| KF | −5.82 | −3.01 | −3.45 |
| KF₃ | −6.24 | −1.14 | −1.29 |
| RbF | −5.72 | −3.26 | −3.70 |
| NbF₅ | −18.97 | −2.40 | −2.93 |
| TlF | −3.74 | −3.30 | −3.75 |
| TlF₃ | −8.05 | −2.54 | −2.69 |
| KH | −0.60 | 2.21 | 1.77 |
| RbH | −0.54 | 1.93 | 1.48 |
| NbH₂ | −0.80 | 3.08 | 1.75 |
| H₂O | −3.24 | −0.97 | −0.45 |

The lowest limit counts, and the pure element's is 0.

| Dopant | Δμ, O-rich (eV) | Δμ, O-poor (eV) |
|---|---|---|
| Ba | −4.28, by BaO | −3.24, by BaO |
| Ti | −7.57, by TiO₂ | −5.50, by TiO₂ |
| W | −5.26, by WO₃ | −2.16, by WO₃ |
| N | 0.00, by N | 0.00, by N |
| F | −3.30, by TlF | −3.75, by TlF |
| H | −0.97, by H₂O | −0.45, by H₂O |

### Choosing each dopant's site

Each was first relaxed on every distinct site, neutral, in the potential PET-MAD, which returned these energies in eV. A star marks a relaxation that hadn't ended. An element's distinct sites are numbered, and so are the voids between the atoms, the widest first.

| Dopant | Sites |
|---|---|
| Ba-on-K substitute | K1 −1003.895; K2 −1003.883 |
| Ti-on-Nb substitute | Nb1 −997.425; Nb2 −997.427; Nb3 −997.430; Nb4 −997.349; Nb5 −997.353; Nb6 −997.425 |
| W-on-Nb substitute | Nb1 −1000.343; Nb2 −1000.298; Nb3 −1000.299; Nb4 −1000.418; Nb5 −1000.412; Nb6 −1000.335 |
| N-on-O substitute | O1 −999.609; O2 −999.556; O3 −999.632; O4 −999.536; O5 −999.479; O6 −999.608; O7 −999.542; O8 −999.513; O9 −999.577; O10 −999.504; O11 −999.501; O12 −999.626 |
| F-on-O substitute | O1 −998.173; O2 −998.157; O3 −998.176; O4 −998.180; O5 −998.207; O6 −998.176; O7 −998.174; O8 −998.144; O9 −998.164; O10 −998.218; O11 −998.143; O12 −998.176 |
| Ba-on-Tl substitute | Tl1 −1004.974; Tl2 −1005.002 |
| H interstitial | void 1 −1002.205*; void 2 −1002.173*; void 3 −1003.628; void 4 −1003.609; void 5 −1003.522; void 6 −1003.673; void 7 −1003.620; void 8 −1003.587 |

Together these 48 relaxations took 3 min of wall time on 60 CPU cores.

### The dopants, one by one

Each cell's orbitals, correction and error bar are found as for the native defects.

#### The Ba-on-K substitute, on site K1

##### Charge +1

VASP printed this energy after each step of the relaxation, in eV, and then these last iterations.

```
   1 F= -.19071646E+04 E0= -.19071646E+04  d E =-.383630E-32
   1 F= -.19058972E+04 E0= -.19058972E+04  d E =-.190590E+04
   2 F= -.19075273E+04 E0= -.19075273E+04  d E =-.190753E+04
   3 F= -.19074644E+04 E0= -.19074644E+04  d E =-.190746E+04
   4 F= -.19075581E+04 E0= -.19075581E+04  d E =-.190756E+04
   5 F= -.19075535E+04 E0= -.19075535E+04  d E =-.190755E+04
   6 F= -.19075654E+04 E0= -.19075654E+04  d E =-.190757E+04
   7 F= -.19075650E+04 E0= -.19075650E+04  d E =-.190757E+04
   8 F= -.19075663E+04 E0= -.19075663E+04  d E =-.190757E+04
   9 F= -.19075655E+04 E0= -.19075655E+04  d E =-.190757E+04
  10 F= -.19075664E+04 E0= -.19075664E+04  d E =-.190757E+04
   1 F= -.19075663E+04 E0= -.19075663E+04  d E =-.254421E-26

       N       E                     dE             d eps       ncg     rms          rms(c)
...
DAV:   3    -0.190757923057E+04    0.29844E-01   -0.48097E-02  1335   0.721E-01    0.626E-01
DAV:   4    -0.190756696868E+04    0.12262E-01   -0.98558E-02  1440   0.856E-01    0.309E-01
DAV:   5    -0.190756754694E+04   -0.57826E-03   -0.27107E-02  1260   0.360E-01    0.414E-01
DAV:   6    -0.190756661523E+04    0.93171E-03   -0.70037E-03  1200   0.158E-01    0.187E-01
DAV:   7    -0.190756629318E+04    0.32204E-03   -0.12919E-03   870   0.119E-01    0.222E-01
DAV:   8    -0.190756629398E+04   -0.79781E-06   -0.34020E-04   570   0.633E-02
   1 F= -.19075663E+04 E0= -.19075663E+04  d E =-.254421E-26

  free  energy   TOTEN  =     -1907.56629398 eV
  energy  without entropy=    -1907.56629398  energy(sigma->0) =    -1907.56629398
```

At this charge every ion could keep its nominal one. It started from the perfect crystal's positions, slightly shaken. In 12 steps F fell by 0.40 eV, E0 ended at −1907.5663 eV, and the largest force ended at 0.041 eV/Å. Its electrons are even in number, and this run had no unpaired spins. The relaxation and the second sampling of k took 11 min of wall time on 60 CPU cores.

Its atoms are O 1 to 72, K 73 to 79, Rb 80 to 87, Nb 88 to 111, Ba 112 and Tl 113 to 120. These are the relaxed atoms nearest to the defect, and any others that moved far.

| Atom | From the defect (Å) | Offset x, y, z (Å) | Moved (Å) |
|---|---|---|---|
| Ba112 (the defect's) | 0.00 | 0.00 0.00 0.00 | 0.02 |
| O46 | 2.74 | 1.55 1.43 1.75 | 0.03 |
| O43 | 2.75 | 1.55 −1.44 1.75 | 0.03 |
| O53 | 2.77 | −0.68 0.00 2.69 | 0.03 |
| O68 | 2.79 | 2.20 1.40 −1.01 | 0.02 |
| O39 | 2.80 | −2.26 1.43 0.86 | 0.02 |
| O69 | 2.81 | 2.21 −1.41 −1.02 | 0.02 |
| O38 | 2.81 | −2.26 −1.44 0.86 | 0.03 |
| O48 | 2.84 | −0.04 −2.84 −0.09 | 0.02 |
| O30 | 2.85 | −0.03 2.85 −0.09 | 0.03 |
| O67 | 2.87 | −1.62 1.40 −1.91 | 0.02 |
| O70 | 2.89 | −1.62 −1.42 −1.92 | 0.02 |
| O71 | 2.92 | 0.60 0.00 −2.86 | 0.02 |
| Nb111 | 3.46 | −1.28 0.01 −3.21 | 0.04 |

VASP's levels round the last filled one were these, in eV.

```
 k-point     1 :       0.2300    0.2700   -0.4170
  band No.  band energies     occupation
    452       1.1805      2.00000
    453       1.6573      2.00000
    454       1.6735      2.00000
    455       1.7193      2.00000
    456       1.9344      2.00000
    457       2.0758      2.00000
    458       3.5508      0.00000
    459       3.7389      0.00000
    460       3.8226      0.00000
    461       3.8828      0.00000
    462       3.9098      0.00000
    463       3.9162      0.00000
```

The mean potential at the atoms differs from the perfect cell's so that −0.112 eV is added to each, and the perfect cell's highest filled level, 1.962 eV, is taken away. The shares are from VASP's projections on the atoms.

| Band | Level (eV) | Filling | Atoms spanned | Largest shares |
|---|---|---|---|---|
| 457 | 0.00 | 1.00 | 28.4 | Tl118 8%, Tl114 8%, Tl116 8% |
| 458 | 1.48 | 0.00 | 30.3 | Nb93 4%, Nb95 4%, Nb111 4% |

VASP's potentials at the atoms were these, in eV.

```
       1 -76.1275       2 -76.1399       3 -76.1618       4 -76.1064       5 -76.0894
       6 -76.0575       7 -76.0706       8 -76.1148       9 -76.0907      10 -76.1069
      11 -76.0413      12 -76.1282      13 -76.1286      14 -76.0733      15 -76.0614
      16 -76.1167      17 -76.1418      18 -76.0841      19 -76.1395      20 -76.1995
      21 -76.1028      22 -76.0949      23 -76.1099      24 -76.0698      25 -76.1256
      26 -76.1253      27 -76.0845      28 -76.0475      29 -76.0968      30 -76.0844
      31 -76.1572      32 -76.0964      33 -76.0512      34 -76.0912      35 -76.1497
      36 -76.1019      37 -76.1378      38 -76.0815      39 -76.0296      40 -76.1051
      41 -76.0823      42 -76.0486      43 -76.0243      44 -76.1398      45 -76.1034
      46 -75.9751      47 -76.1146      48 -76.0845      49 -76.1631      50 -76.0669
      51 -76.0316      52 -76.1276      53 -76.0708      54 -76.1276      55 -76.1195
      56 -76.1266      57 -76.0844      58 -76.0809      59 -76.1302      60 -76.1346
      61 -76.0767      62 -76.1245      63 -76.0900      64 -76.0466      65 -76.0490
      66 -76.1350      67 -76.0515      68 -76.0082      69 -75.9644      70 -75.9983
      71 -76.0735      72 -76.0896      73 -12.8574      74 -12.8205      75 -12.8546
      76 -12.8246      77 -12.8325      78 -12.8309      79 -12.8258      80 -13.0228
      81 -12.9963      82 -13.0211      83 -12.9921      84 -13.0113      85 -12.9816
      86 -13.0041      87 -12.9835      88 -44.1967      89 -44.1928      90 -44.1893
      91 -44.1569      92 -44.1734      93 -44.2126      94 -44.2212      95 -44.2188
      96 -44.1909      97 -44.1642      98 -44.1858      99 -44.2167     100 -44.2313
     101 -44.1883     102 -44.2190     103 -44.1844     104 -44.1170     105 -44.1979
     106 -44.2011     107 -44.2142     108 -44.2001     109 -44.1669     110 -44.1903
     111 -44.2210     112 -40.3604     113 -91.1111     114 -91.0685     115 -91.1013
     116 -91.0597     117 -91.1103     118 -91.0604     119 -91.1009     120 -91.0755
```

The point-charge model gives +0.060 eV for the images. Beyond 5.75 Å the 60 far atoms' potentials differ from the model's by −0.096 V, with a scatter of 0.024 V. So E_corr = 0.060 − (+1)(−0.096) = +0.156 eV.

E_defect − E_perfect = −1907.5663 − (−1881.3709) = −26.195 eV.

With the second sampling of k the same atoms gave this.

```
   1 F= -.19076731E+04 E0= -.19076731E+04  d E =-.408986E-32
```

There the difference is −1907.6731 − (−1881.4774) = −26.196 eV. The error bar is √(0.000² + 0.024² + 0.001²), which is rounded to 0.03 eV.

Against the pure elements, with E_F = 0, E_f = −26.195 + (0.156) + (−5.710) − (−26.195) + (+1)(1.771) = −3.78 ± 0.03 eV. It becomes −3.78 + (−2.81) − (−4.28) = −2.32 eV when O-rich and −3.78 + (−2.37) − (−3.24) = −2.91 eV when O-poor.

##### Charge 0

VASP printed this energy after each step of the relaxation, in eV, and then these last iterations.

```
   1 F= -.19029313E+04 E0= -.19029313E+04  d E =-.474406E-05  mag=     1.0007
   1 F= -.19029763E+04 E0= -.19029763E+04  d E =-.190298E+04  mag=     1.0000
   2 F= -.19038875E+04 E0= -.19038875E+04  d E =-.190389E+04  mag=     0.9999
   3 F= -.19036986E+04 E0= -.19036986E+04  d E =-.190370E+04  mag=     0.9999
   4 F= -.19040391E+04 E0= -.19040391E+04  d E =-.190404E+04  mag=     0.9999
   5 F= -.19040366E+04 E0= -.19040366E+04  d E =-.190404E+04  mag=     1.0000
   6 F= -.19041411E+04 E0= -.19041411E+04  d E =-.190414E+04  mag=     1.0000
   7 F= -.19041332E+04 E0= -.19041332E+04  d E =-.190413E+04  mag=     1.0000
   8 F= -.19041512E+04 E0= -.19041512E+04  d E =-.190415E+04  mag=     1.0000
   9 F= -.19041449E+04 E0= -.19041449E+04  d E =-.190414E+04  mag=     1.0000
  10 F= -.19041582E+04 E0= -.19041582E+04  d E =-.190416E+04  mag=     1.0000
  11 F= -.19041594E+04 E0= -.19041594E+04  d E =-.190416E+04  mag=     1.0000
  12 F= -.19041610E+04 E0= -.19041610E+04  d E =-.190416E+04  mag=     1.0000
  13 F= -.19041605E+04 E0= -.19041605E+04  d E =-.190416E+04  mag=     1.0000
  14 F= -.19041621E+04 E0= -.19041621E+04  d E =-.190416E+04  mag=     1.0000
  15 F= -.19041624E+04 E0= -.19041624E+04  d E =-.190416E+04  mag=     1.0000
  16 F= -.19041627E+04 E0= -.19041627E+04  d E =-.190416E+04  mag=     1.0000
   1 F= -.19041627E+04 E0= -.19041627E+04  d E =-.278062E-06  mag=     1.0000

       N       E                     dE             d eps       ncg     rms          rms(c)
DAV:   1    -0.190420873481E+04   -0.19042E+04   -0.20371E+00  2190   0.355E+00    0.114E+00
DAV:   2    -0.190418272376E+04    0.26011E-01   -0.24842E-01  2370   0.131E+00    0.762E-01
DAV:   3    -0.190416610125E+04    0.16623E-01   -0.36605E-02  2640   0.598E-01    0.412E-01
DAV:   4    -0.190416292985E+04    0.31714E-02   -0.36985E-02  2820   0.495E-01    0.220E-01
DAV:   5    -0.190416279597E+04    0.13388E-03   -0.78232E-03  2700   0.205E-01    0.182E-01
DAV:   6    -0.190416270133E+04    0.94641E-04   -0.21299E-03  2115   0.891E-02
   1 F= -.19041627E+04 E0= -.19041627E+04  d E =-.278062E-06  mag=     1.0000

  free  energy   TOTEN  =     -1904.16270133 eV
  energy  without entropy=    -1904.16270105  energy(sigma->0) =    -1904.16270119
```

It started from PET-MAD's structure, with the bonds round one or two ions bent to hold the extra charge, slightly shaken. In 18 steps F fell by 1.23 eV, E0 ended at −1904.1627 eV, and the largest force ended at 0.030 eV/Å. The cell's moment is 1.00 μB. The relaxation and the second sampling of k took 48 min of wall time on 60 CPU cores.

Its atoms are O 1 to 72, K 73 to 79, Rb 80 to 87, Nb 88 to 111, Ba 112 and Tl 113 to 120. These are the relaxed atoms nearest to the defect, and any others that moved far or hold much spin, with the moments that VASP found in their spheres.

| Atom | From the defect (Å) | Offset x, y, z (Å) | Moved (Å) | Moment (μB) |
|---|---|---|---|---|
| Ba112 (the defect's) | 0.00 | 0.00 0.00 0.00 | 0.02 | 0.00 |
| O46 | 2.75 | 1.57 1.41 1.77 | 0.02 | 0.00 |
| O43 | 2.78 | 1.57 −1.45 1.77 | 0.01 | 0.00 |
| O39 | 2.79 | −2.24 1.40 0.87 | 0.03 | 0.00 |
| O53 | 2.79 | −0.66 −0.02 2.71 | 0.03 | 0.00 |
| O68 | 2.79 | 2.21 1.38 −1.00 | 0.02 | 0.00 |
| O38 | 2.82 | −2.25 −1.45 0.88 | 0.02 | 0.00 |
| O30 | 2.82 | −0.02 2.82 −0.07 | 0.04 | 0.00 |
| O69 | 2.84 | 2.23 −1.44 −1.00 | 0.02 | 0.00 |
| O67 | 2.85 | −1.61 1.38 −1.90 | 0.04 | 0.00 |
| O48 | 2.87 | −0.02 −2.87 −0.06 | 0.02 | 0.00 |
| O70 | 2.88 | −1.61 −1.44 −1.90 | 0.03 | −0.01 |
| O71 | 2.90 | 0.62 −0.02 −2.84 | 0.04 | 0.00 |
| Nb111 | 3.48 | −1.30 0.04 −3.23 | 0.09 | 0.06 |

VASP's levels round the last filled one were these, in eV.

```
 spin component 1
 k-point     1 :       0.2300    0.2700   -0.4170
  band No.  band energies     occupation
    453       1.6609      1.00000
    454       1.6744      1.00000
    455       1.7179      1.00000
    456       1.9347      1.00000
    457       2.0869      1.00000
    458       3.2281      1.00000
    459       3.6277      0.00000
    460       3.6383      0.00000
    461       3.7652      0.00000
    462       3.8138      0.00000
    463       3.8380      0.00000
    464       3.8510      0.00000
 spin component 2
 k-point     1 :       0.2300    0.2700   -0.4170
  band No.  band energies     occupation
    452       1.1823      1.00000
    453       1.6579      1.00000
    454       1.6745      1.00000
    455       1.7194      1.00000
    456       1.9339      1.00000
    457       2.0890      1.00000
    458       3.3584      0.00000
    459       3.6604      0.00000
    460       3.7513      0.00000
    461       3.7949      0.00000
    462       3.8415      0.00000
    463       3.8662      0.00000
```

The mean potential at the atoms differs from the perfect cell's so that −0.128 eV is added to each, and the perfect cell's highest filled level, 1.962 eV, is taken away. The shares are from VASP's projections on the atoms.

| Spin | Band | Level (eV) | Filling | Atoms spanned | Largest shares |
|---|---|---|---|---|---|
| up | 458 | 1.14 | 1.00 | 26.2 | Nb95 5%, Nb111 5%, Nb90 5% |
| up | 459 | 1.54 | 0.00 | 29 | Nb94 5%, Nb107 5%, Nb108 5% |
| down | 457 | 0.00 | 1.00 | 30 | Tl118 7%, Tl114 7%, Tl116 7% |
| down | 458 | 1.27 | 0.00 | 27 | Nb95 5%, Nb90 5%, Nb111 5% |

The orbital that holds the electron, or part of it, spans 26.2 atoms and lies near the conduction band's edge, so the electron has gone to the band. From this start the defect doesn't localise that carrier, so this isn't counted as a charge state of its own. The carrier is taken as free, which leaves out any weaker binding.

##### Its transition levels

Only charge +1 counts as a state of its own, so no level is found.

#### The Ti-on-Nb substitute, on site Nb3

##### Charge 0

VASP printed this energy after each step of the relaxation, in eV, and then these last iterations.

```
   1 F= -.18689162E+04 E0= -.18689162E+04  d E =-.849697E-08  mag=     1.0000
   1 F= -.18691257E+04 E0= -.18691257E+04  d E =-.186913E+04  mag=     0.9989
   2 F= -.18693402E+04 E0= -.18693401E+04  d E =-.186934E+04  mag=     0.9974
   3 F= -.18693617E+04 E0= -.18693617E+04  d E =-.186936E+04  mag=     0.9979
   4 F= -.18694040E+04 E0= -.18694040E+04  d E =-.186940E+04  mag=     0.9976
   5 F= -.18694035E+04 E0= -.18694035E+04  d E =-.186940E+04  mag=     0.9977
   6 F= -.18694102E+04 E0= -.18694102E+04  d E =-.186941E+04  mag=     0.9977
   7 F= -.18694102E+04 E0= -.18694101E+04  d E =-.186941E+04  mag=     0.9977
   8 F= -.18694115E+04 E0= -.18694115E+04  d E =-.186941E+04  mag=     0.9977
   1 F= -.18694113E+04 E0= -.18694113E+04  d E =-.106134E-03  mag=     0.9977

       N       E                     dE             d eps       ncg     rms          rms(c)
...
DAV:   2    -0.186944431693E+04    0.98963E-01   -0.72244E-01  2535   0.217E+00    0.115E+00
DAV:   3    -0.186941934848E+04    0.24968E-01   -0.10344E-01  2595   0.872E-01    0.678E-01
DAV:   4    -0.186941346228E+04    0.58862E-02   -0.77998E-02  2850   0.679E-01    0.388E-01
DAV:   5    -0.186941172921E+04    0.17331E-02   -0.17628E-02  2730   0.310E-01    0.251E-01
DAV:   6    -0.186941149758E+04    0.23163E-03   -0.48370E-03  2475   0.146E-01    0.177E-01
DAV:   7    -0.186941134511E+04    0.15247E-03   -0.81284E-04  1455   0.757E-02
   1 F= -.18694113E+04 E0= -.18694113E+04  d E =-.106134E-03  mag=     0.9977

  free  energy   TOTEN  =     -1869.41134511 eV
  energy  without entropy=    -1869.41123897  energy(sigma->0) =    -1869.41129204
```

It started from PET-MAD's structure, with the bonds round one or two ions bent to hold the extra charge, slightly shaken. In 10 steps F fell by 0.50 eV, E0 ended at −1869.4113 eV, and the largest force ended at 0.042 eV/Å. The cell's moment is 1.00 μB. The relaxation and the second sampling of k took 17 min of wall time on 60 CPU cores.

Its atoms are O 1 to 72, K 73 to 80, Ti 81, Rb 82 to 89, Nb 90 to 112 and Tl 113 to 120. These are the relaxed atoms nearest to the defect, and any others that moved far or hold much spin, with the moments that VASP found in their spheres.

| Atom | From the defect (Å) | Offset x, y, z (Å) | Moved (Å) | Moment (μB) |
|---|---|---|---|---|
| Ti81 (the defect's) | 0.00 | 0.00 0.00 0.00 | 0.07 | 0.00 |
| O44 | 1.86 | −0.40 1.38 1.18 | 0.03 | 0.00 |
| O54 | 1.88 | 1.86 −0.01 0.27 | 0.03 | 0.02 |
| O45 | 1.89 | −0.40 −1.42 1.18 | 0.03 | 0.02 |
| O40 | 2.17 | 0.23 1.42 −1.63 | 0.02 | 0.02 |
| O37 | 2.18 | 0.23 −1.45 −1.61 | 0.02 | 0.00 |
| O47 | 2.19 | −2.08 −0.01 −0.69 | 0.02 | 0.02 |
| Rb86 | 3.37 | 1.27 −0.01 3.12 | 0.00 | 0.00 |
| Tl117 | 3.42 | 1.90 2.82 0.35 | 0.05 | 0.04 |
| Tl118 | 3.42 | −2.63 0.00 2.19 | 0.06 | 0.07 |
| Tl113 | 3.42 | 1.91 −2.82 0.35 | 0.06 | 0.05 |
| Rb88 | 3.55 | 2.56 −0.01 −2.46 | 0.02 | 0.00 |
| Rb87 | 3.55 | −2.04 2.84 −0.61 | 0.02 | 0.00 |
| Rb83 | 3.56 | −2.04 −2.86 −0.61 | 0.02 | 0.00 |

VASP's levels round the last filled one were these, in eV.

```
 spin component 1
 k-point     1 :       0.2300    0.2700   -0.4170
  band No.  band energies     occupation
    451       1.0046      1.00000
    452       1.4881      1.00000
    453       1.5099      1.00000
    454       1.5565      1.00000
    455       1.7578      1.00000
    456       1.8913      0.99887
    457       3.4657      0.00000
    458       3.6539      0.00000
    459       3.7464      0.00000
    460       3.8031      0.00000
    461       3.8325      0.00000
    462       3.8452      0.00000
 spin component 2
 k-point     1 :       0.2300    0.2700   -0.4170
  band No.  band energies     occupation
    450       1.0391      1.00000
    451       1.0730      1.00000
    452       1.5488      1.00000
    453       1.5718      1.00000
    454       1.6273      1.00000
    455       1.8273      1.00000
    456       1.9777      0.00113
    457       3.4684      0.00000
    458       3.6545      0.00000
    459       3.7466      0.00000
    460       3.8038      0.00000
    461       3.8350      0.00000
```

The mean potential at the atoms differs from the perfect cell's so that +0.008 eV is added to each, and the perfect cell's highest filled level, 1.962 eV, is taken away. The shares are from VASP's projections on the atoms.

| Spin | Band | Level (eV) | Filling | Atoms spanned | Largest shares |
|---|---|---|---|---|---|
| up | 456 | −0.06 | 1.00 | 31.1 | Tl113 7%, Tl118 7%, Tl116 6% |
| up | 457 | 1.51 | 0.00 | 29.9 | Nb103 5%, Nb101 5%, Nb98 5% |
| down | 455 | −0.13 | 1.00 | 29 | Tl117 8%, Tl113 8%, Tl115 6% |
| down | 456 | 0.02 | 0.00 | 29.8 | Tl118 8%, Tl116 7%, Tl120 6% |

The orbital that holds the hole, or part of it, spans 29.8 atoms and lies near the valence band's edge, so the hole has gone to the band. From this start the defect doesn't localise that carrier, so this isn't counted as a charge state of its own. The carrier is taken as free, which leaves out any weaker binding.

##### Charge −1

VASP printed this energy after each step of the relaxation, in eV, and then these last iterations.

```
   1 F= -.18670867E+04 E0= -.18670867E+04  d E =-.916932E-27
   1 F= -.18664320E+04 E0= -.18664320E+04  d E =-.186643E+04
   2 F= -.18673984E+04 E0= -.18673984E+04  d E =-.186740E+04
   3 F= -.18673991E+04 E0= -.18673991E+04  d E =-.186740E+04
   4 F= -.18674323E+04 E0= -.18674323E+04  d E =-.186743E+04
   5 F= -.18674322E+04 E0= -.18674322E+04  d E =-.186743E+04
   6 F= -.18674356E+04 E0= -.18674356E+04  d E =-.186744E+04
   7 F= -.18674358E+04 E0= -.18674358E+04  d E =-.186744E+04
   8 F= -.18674362E+04 E0= -.18674362E+04  d E =-.186744E+04
   1 F= -.18674359E+04 E0= -.18674359E+04  d E =-.102875E-47

       N       E                     dE             d eps       ncg     rms          rms(c)
...
DAV:   2    -0.186747784479E+04    0.48917E-01   -0.43310E-01  1245   0.167E+00    0.106E+00
DAV:   3    -0.186744487079E+04    0.32974E-01   -0.67145E-02  1245   0.834E-01    0.592E-01
DAV:   4    -0.186743751845E+04    0.73523E-02   -0.89367E-02  1365   0.758E-01    0.354E-01
DAV:   5    -0.186743669526E+04    0.82319E-03   -0.19104E-02  1305   0.313E-01    0.313E-01
DAV:   6    -0.186743604862E+04    0.64664E-03   -0.59779E-03  1170   0.155E-01    0.134E-01
DAV:   7    -0.186743589334E+04    0.15528E-03   -0.65109E-04   660   0.889E-02
   1 F= -.18674359E+04 E0= -.18674359E+04  d E =-.102875E-47

  free  energy   TOTEN  =     -1867.43589334 eV
  energy  without entropy=    -1867.43589334  energy(sigma->0) =    -1867.43589334
```

At this charge every ion could keep its nominal one. It started from the perfect crystal's positions, slightly shaken. In 10 steps F fell by 0.35 eV, E0 ended at −1867.4359 eV, and the largest force ended at 0.047 eV/Å. Its electrons are even in number, and this run had no unpaired spins. The relaxation and the second sampling of k took 5 min of wall time on 60 CPU cores.

Its atoms are O 1 to 72, K 73 to 80, Ti 81, Rb 82 to 89, Nb 90 to 112 and Tl 113 to 120. These are the relaxed atoms nearest to the defect, and any others that moved far.

| Atom | From the defect (Å) | Offset x, y, z (Å) | Moved (Å) |
|---|---|---|---|
| Ti81 (the defect's) | 0.00 | 0.00 0.00 0.00 | 0.08 |
| O44 | 1.86 | −0.40 1.39 1.18 | 0.03 |
| O45 | 1.88 | −0.39 −1.41 1.18 | 0.03 |
| O54 | 1.88 | 1.86 0.00 0.27 | 0.03 |
| O40 | 2.18 | 0.24 1.43 −1.63 | 0.03 |
| O37 | 2.18 | 0.23 −1.45 −1.62 | 0.03 |
| O47 | 2.20 | −2.09 0.00 −0.69 | 0.03 |
| Rb86 | 3.36 | 1.27 0.00 3.11 | 0.00 |
| Tl117 | 3.42 | 1.90 2.83 0.34 | 0.05 |
| Tl113 | 3.43 | 1.90 −2.83 0.34 | 0.05 |
| Tl118 | 3.43 | −2.65 0.00 2.18 | 0.05 |
| Rb88 | 3.55 | 2.55 0.00 −2.47 | 0.03 |
| Rb87 | 3.56 | −2.05 2.85 −0.62 | 0.02 |
| Rb83 | 3.56 | −2.04 −2.85 −0.62 | 0.03 |

VASP's levels round the last filled one were these, in eV.

```
 k-point     1 :       0.2300    0.2700   -0.4170
  band No.  band energies     occupation
    451       1.0737      2.00000
    452       1.5488      2.00000
    453       1.5768      2.00000
    454       1.6269      2.00000
    455       1.8330      2.00000
    456       1.9757      2.00000
    457       3.4683      0.00000
    458       3.6478      0.00000
    459       3.7228      0.00000
    460       3.7973      0.00000
    461       3.8253      0.00000
    462       3.8385      0.00000
```

The mean potential at the atoms differs from the perfect cell's so that −0.006 eV is added to each, and the perfect cell's highest filled level, 1.962 eV, is taken away. The shares are from VASP's projections on the atoms.

| Band | Level (eV) | Filling | Atoms spanned | Largest shares |
|---|---|---|---|---|
| 456 | 0.01 | 1.00 | 29.5 | Tl118 8%, Tl116 7%, Tl120 7% |
| 457 | 1.50 | 0.00 | 29.8 | Nb101 5%, Nb103 5%, Nb107 5% |

VASP's potentials at the atoms were these, in eV.

```
       1 -76.1104       2 -76.2442       3 -76.1902       4 -76.1524       5 -76.2265
       6 -76.1647       7 -76.1849       8 -76.1868       9 -76.1584      10 -76.1031
      11 -76.1794      12 -76.2467      13 -76.2487      14 -76.1810      15 -76.1029
      16 -76.1753      17 -76.2447      18 -76.2022      19 -76.1923      20 -76.2579
      21 -76.2013      22 -76.0591      23 -76.1438      24 -76.1699      25 -76.1834
      26 -76.1849      27 -76.1366      28 -76.1588      29 -76.1589      30 -76.2201
      31 -76.2375      32 -76.1835      33 -76.1558      34 -76.2113      35 -76.2460
      36 -76.1976      37 -76.1462      38 -76.2214      39 -76.1927      40 -76.1352
      41 -76.2112      42 -76.1056      43 -76.1322      44 -75.8796      45 -75.8856
      46 -76.1493      47 -76.0538      48 -76.1877      49 -76.2371      50 -76.1416
      51 -76.1412      52 -76.2026      53 -76.1038      54 -75.8743      55 -76.2382
      56 -76.2567      57 -76.2143      58 -76.2018      59 -76.1696      60 -76.1909
      61 -76.1962      62 -76.2586      63 -76.2154      64 -76.1553      65 -76.1946
      66 -76.2521      67 -76.2525      68 -76.1967      69 -76.1560      70 -76.2081
      71 -76.2681      72 -76.2292      73 -13.0469      74 -13.0545      75 -13.0509
      76 -13.0419      77 -13.0333      78 -13.0365      79 -13.0531      80 -13.0562
      81 -60.2469      82 -13.2206      83 -13.1655      84 -13.2119      85 -13.1893
      86 -13.1762      87 -13.1535      88 -13.2009      89 -13.1951      90 -44.3355
      91 -44.3401      92 -44.2844      93 -44.2813      94 -44.2759      95 -44.3260
      96 -44.3227      97 -44.2115      98 -44.2851      99 -44.2748     100 -44.2879
     101 -44.3300     102 -44.2792     103 -44.3442     104 -44.1848     105 -44.2736
     106 -44.3317     107 -44.3320     108 -44.2370     109 -44.3484     110 -44.2903
     111 -44.3000     112 -44.3365     113 -91.2490     114 -91.2398     115 -91.2916
     116 -91.2331     117 -91.2475     118 -91.2072     119 -91.2966     120 -91.2565
```

The point-charge model gives +0.060 eV for the images. Beyond 5.75 Å the 68 far atoms' potentials differ from the model's by −0.003 V, with a scatter of 0.045 V. So E_corr = 0.060 − (−1)(−0.003) = +0.057 eV.

E_defect − E_perfect = −1867.4359 − (−1881.3709) = 13.935 eV.

With the second sampling of k the same atoms gave this.

```
   1 F= -.18675394E+04 E0= -.18675394E+04  d E =-.910288E-19
```

There the difference is −1867.5394 − (−1881.4774) = 13.938 eV. The error bar is √(0.003² + 0.045² + 0.001²), which is rounded to 0.05 eV.

Against the pure elements, with E_F = 0, E_f = 13.935 + (0.057) + (−24.536) − (−12.714) + (−1)(1.771) = 0.40 ± 0.05 eV. It becomes 0.40 + (−6.96) − (−7.57) = 1.01 eV when O-rich and 0.40 + (−4.30) − (−5.50) = 1.60 eV when O-poor.

##### Its transition levels

Only charge −1 counts as a state of its own, so no level is found.

#### The W-on-Nb substitute, on site Nb4

##### Charge +1

VASP printed this energy after each step of the relaxation, in eV, and then these last iterations.

```
   1 F= -.19084790E+04 E0= -.19084790E+04  d E =-.247106E-41
   1 F= -.19077997E+04 E0= -.19077997E+04  d E =-.190780E+04
   2 F= -.19094268E+04 E0= -.19094268E+04  d E =-.190943E+04
   3 F= -.19093056E+04 E0= -.19093056E+04  d E =-.190931E+04
   4 F= -.19095246E+04 E0= -.19095246E+04  d E =-.190952E+04
   5 F= -.19095127E+04 E0= -.19095127E+04  d E =-.190951E+04
   6 F= -.19095331E+04 E0= -.19095331E+04  d E =-.190953E+04
   7 F= -.19095323E+04 E0= -.19095323E+04  d E =-.190953E+04
   8 F= -.19095347E+04 E0= -.19095347E+04  d E =-.190953E+04
   1 F= -.19095347E+04 E0= -.19095347E+04  d E =-.349607E-11
   1 F= -.19095347E+04 E0= -.19095347E+04  d E =-.322827E-11

       N       E                     dE             d eps       ncg     rms          rms(c)
DAV:   1    -0.190954359442E+04   -0.19095E+04   -0.55724E-01  1080   0.177E+00    0.561E-01
DAV:   2    -0.190953885209E+04    0.47423E-02   -0.55879E-02  1185   0.632E-01    0.388E-01
DAV:   3    -0.190953528273E+04    0.35694E-02   -0.93716E-03  1335   0.310E-01    0.224E-01
DAV:   4    -0.190953480222E+04    0.48051E-03   -0.81344E-03  1365   0.232E-01    0.117E-01
DAV:   5    -0.190953467015E+04    0.13208E-03   -0.10919E-03   675   0.966E-02
   1 F= -.19095347E+04 E0= -.19095347E+04  d E =-.322827E-11

  free  energy   TOTEN  =     -1909.53467015 eV
  energy  without entropy=    -1909.53467015  energy(sigma->0) =    -1909.53467015
```

At this charge every ion could keep its nominal one. It started from the perfect crystal's positions, slightly shaken. In 11 steps F fell by 1.06 eV, E0 ended at −1909.5347 eV, and the largest force ended at 0.032 eV/Å. Its electrons are even in number, and this run had no unpaired spins. The relaxation and the second sampling of k took 15 min of wall time on 60 CPU cores.

Its atoms are O 1 to 72, K 73 to 80, Rb 81 to 88, Nb 89 to 111, W 112 and Tl 113 to 120. These are the relaxed atoms nearest to the defect, and any others that moved far.

| Atom | From the defect (Å) | Offset x, y, z (Å) | Moved (Å) |
|---|---|---|---|
| W112 (the defect's) | 0.00 | 0.00 0.00 0.00 | 0.05 |
| O43 | 1.83 | −0.38 1.35 1.17 | 0.11 |
| O10 | 1.84 | −0.38 −1.37 1.17 | 0.11 |
| O47 | 1.84 | 1.82 0.00 0.28 | 0.13 |
| O48 | 2.03 | −1.94 0.00 −0.61 | 0.04 |
| O69 | 2.07 | 0.25 1.39 −1.51 | 0.05 |
| O32 | 2.08 | 0.25 −1.41 −1.51 | 0.06 |
| K78 | 3.46 | −2.59 −0.01 2.30 | 0.01 |
| Rb86 | 3.49 | 1.97 2.85 0.41 | 0.01 |
| Rb82 | 3.50 | 1.97 −2.86 0.41 | 0.01 |
| K77 | 3.51 | −1.96 2.86 −0.52 | 0.01 |
| Tl118 | 3.51 | 1.34 −0.01 3.24 | 0.01 |
| K73 | 3.51 | −1.96 −2.87 −0.51 | 0.01 |
| Tl120 | 3.55 | 2.64 0.00 −2.38 | 0.03 |

VASP's levels round the last filled one were these, in eV.

```
 k-point     1 :       0.2300    0.2700   -0.4170
  band No.  band energies     occupation
    448       1.0747      2.00000
    449       1.5396      2.00000
    450       1.5577      2.00000
    451       1.6111      2.00000
    452       1.8244      2.00000
    453       1.9626      2.00000
    454       3.4521      0.00000
    455       3.6350      0.00000
    456       3.7509      0.00000
    457       3.7824      0.00000
    458       3.7899      0.00000
    459       3.8028      0.00000
```

The mean potential at the atoms differs from the perfect cell's so that +0.013 eV is added to each, and the perfect cell's highest filled level, 1.962 eV, is taken away. The shares are from VASP's projections on the atoms.

| Band | Level (eV) | Filling | Atoms spanned | Largest shares |
|---|---|---|---|---|
| 453 | 0.01 | 1.00 | 29.6 | Tl114 7%, Tl120 7%, Tl116 7% |
| 454 | 1.50 | 0.00 | 30.5 | Nb101 5%, Nb110 5%, Nb111 5% |

VASP's potentials at the atoms were these, in eV.

```
       1 -76.2352       2 -76.2256       3 -76.1934       4 -76.2140       5 -76.1861
       6 -76.1366       7 -76.2592       8 -76.2395       9 -76.2096      10 -76.6187
      11 -76.1545      12 -76.2294      13 -76.2110      14 -76.1717      15 -76.3552
      16 -76.1946      17 -76.2440      18 -76.2054      19 -76.2361      20 -76.2090
      21 -76.1602      22 -76.1949      23 -76.2474      24 -76.1754      25 -76.2121
      26 -76.2359      27 -76.1948      28 -76.1394      29 -76.1571      30 -76.2459
      31 -76.2076      32 -76.2650      33 -76.1548      34 -76.1514      35 -76.2439
      36 -76.2056      37 -76.2499      38 -76.2358      39 -76.1808      40 -76.2083
      41 -76.1991      42 -76.1641      43 -76.6627      44 -76.2181      45 -76.1766
      46 -76.2297      47 -76.6318      48 -76.3454      49 -76.2255      50 -76.3710
      51 -76.1447      52 -76.1686      53 -76.3259      54 -76.4413      55 -76.2250
      56 -76.1948      57 -76.1622      58 -76.1911      59 -76.2265      60 -76.1662
      61 -76.1571      62 -76.2127      63 -76.1830      64 -76.1896      65 -76.1184
      66 -76.2184      67 -76.1863      68 -76.1834      69 -76.2275      70 -76.1541
      71 -76.2248      72 -76.1833      73 -12.9342      74 -12.9587      75 -12.9484
      76 -12.9583      77 -12.9339      78 -12.9385      79 -12.9447      80 -12.8993
      81 -13.1173      82 -13.1024      83 -13.1179      84 -13.1078      85 -13.1165
      86 -13.0960      87 -13.1358      88 -13.1035      89 -44.2950      90 -44.3045
      91 -44.3214      92 -44.3001      93 -44.2742      94 -44.3072      95 -44.3031
      96 -44.3514      97 -44.3141      98 -44.2939      99 -44.3451     100 -44.2999
     101 -44.3641     102 -44.3057     103 -44.3203     104 -44.2673     105 -44.3008
     106 -44.2781     107 -44.3240     108 -44.2994     109 -44.2482     110 -44.3333
     111 -44.2883     112 -51.1712     113 -91.2135     114 -91.1831     115 -91.1987
     116 -91.1823     117 -91.2125     118 -91.1774     119 -91.2035     120 -91.1647
```

The point-charge model gives +0.060 eV for the images. Beyond 5.75 Å the 68 far atoms' potentials differ from the model's by +0.012 V, with a scatter of 0.055 V. So E_corr = 0.060 − (+1)(0.012) = +0.048 eV.

E_defect − E_perfect = −1909.5347 − (−1881.3709) = −28.164 eV.

With the second sampling of k the same atoms gave this.

```
   1 F= -.19096486E+04 E0= -.19096486E+04  d E =-.198264E-43
```

There the difference is −1909.6486 − (−1881.4774) = −28.171 eV. The error bar is √(0.007² + 0.055² + 0.001²), which is rounded to 0.06 eV.

Against the pure elements, with E_F = 0, E_f = −28.164 + (0.048) + (−24.536) − (−51.384) + (+1)(1.771) = 0.50 ± 0.06 eV. It becomes 0.50 + (−6.96) − (−5.26) = −1.19 eV when O-rich and 0.50 + (−4.30) − (−2.16) = −1.64 eV when O-poor.

##### Charge 0

VASP printed this energy after each step of the relaxation, in eV, and then these last iterations.

```
   1 F= -.19045937E+04 E0= -.19045937E+04  d E =-.796688E-28  mag=     0.9999
   1 F= -.19047209E+04 E0= -.19047209E+04  d E =-.190472E+04  mag=     0.9999
   2 F= -.19058994E+04 E0= -.19058994E+04  d E =-.190590E+04  mag=     1.0000
   3 F= -.19059375E+04 E0= -.19059375E+04  d E =-.190594E+04  mag=     0.9999
   4 F= -.19061350E+04 E0= -.19061350E+04  d E =-.190613E+04  mag=     1.0000
   5 F= -.19061308E+04 E0= -.19061308E+04  d E =-.190613E+04  mag=     1.0000
   6 F= -.19061960E+04 E0= -.19061960E+04  d E =-.190620E+04  mag=     1.0000
   7 F= -.19061880E+04 E0= -.19061880E+04  d E =-.190619E+04  mag=     1.0000
   8 F= -.19062120E+04 E0= -.19062120E+04  d E =-.190621E+04  mag=     1.0000
   9 F= -.19062121E+04 E0= -.19062121E+04  d E =-.190621E+04  mag=     1.0002
  10 F= -.19062188E+04 E0= -.19062188E+04  d E =-.190622E+04  mag=     0.9999
  11 F= -.19062201E+04 E0= -.19062201E+04  d E =-.190622E+04  mag=     1.0000
  12 F= -.19062217E+04 E0= -.19062217E+04  d E =-.190622E+04  mag=     1.0000
  13 F= -.19062216E+04 E0= -.19062216E+04  d E =-.190622E+04  mag=     0.9999
  14 F= -.19062224E+04 E0= -.19062224E+04  d E =-.190622E+04  mag=     0.9999
   1 F= -.19062223E+04 E0= -.19062223E+04  d E =-.134208E-06  mag=     1.0000

       N       E                     dE             d eps       ncg     rms          rms(c)
...
DAV:   3    -0.190623379678E+04    0.27348E-01   -0.46675E-02  2580   0.676E-01    0.617E-01
DAV:   4    -0.190622323594E+04    0.10561E-01   -0.83335E-02  2790   0.760E-01    0.324E-01
DAV:   5    -0.190622321356E+04    0.22383E-04   -0.21316E-02  2550   0.319E-01    0.358E-01
DAV:   6    -0.190622265027E+04    0.56329E-03   -0.48831E-03  2400   0.126E-01    0.197E-01
DAV:   7    -0.190622237341E+04    0.27686E-03   -0.39277E-04  1140   0.690E-02    0.199E-01
DAV:   8    -0.190622231968E+04    0.53724E-04   -0.24944E-04  1140   0.554E-02
   1 F= -.19062223E+04 E0= -.19062223E+04  d E =-.134208E-06  mag=     1.0000

  free  energy   TOTEN  =     -1906.22231968 eV
  energy  without entropy=    -1906.22231955  energy(sigma->0) =    -1906.22231962
```

It started from PET-MAD's structure, with the bonds round one or two ions bent to hold the extra charge, slightly shaken. In 16 steps F fell by 1.63 eV, E0 ended at −1906.2223 eV, and the largest force ended at 0.037 eV/Å. The cell's moment is 1.00 μB. The relaxation and the second sampling of k took 27 min of wall time on 60 CPU cores.

Its atoms are O 1 to 72, K 73 to 80, Rb 81 to 88, Nb 89 to 111, W 112 and Tl 113 to 120. These are the relaxed atoms nearest to the defect, and any others that moved far or hold much spin, with the moments that VASP found in their spheres.

| Atom | From the defect (Å) | Offset x, y, z (Å) | Moved (Å) | Moment (μB) |
|---|---|---|---|---|
| W112 (the defect's) | 0.00 | 0.00 0.00 0.00 | 0.08 | 0.04 |
| O43 | 1.83 | −0.36 1.33 1.20 | 0.09 | 0.00 |
| O47 | 1.87 | 1.84 −0.04 0.31 | 0.12 | 0.00 |
| O10 | 1.87 | −0.35 −1.40 1.19 | 0.10 | 0.00 |
| O48 | 2.00 | −1.92 −0.04 −0.58 | 0.05 | 0.00 |
| O69 | 2.02 | 0.28 1.34 −1.48 | 0.07 | 0.00 |
| O32 | 2.10 | 0.27 −1.46 −1.49 | 0.04 | 0.00 |
| K78 | 3.46 | −2.58 −0.03 2.30 | 0.02 | 0.00 |
| Rb86 | 3.48 | 1.98 2.83 0.42 | 0.01 | 0.00 |
| K77 | 3.48 | −1.95 2.84 −0.51 | 0.03 | 0.00 |
| Tl118 | 3.51 | 1.35 −0.04 3.24 | 0.03 | 0.00 |
| K73 | 3.52 | −1.95 −2.89 −0.50 | 0.02 | 0.00 |
| Rb82 | 3.52 | 1.98 −2.88 0.43 | 0.02 | 0.00 |
| Tl120 | 3.54 | 2.64 −0.01 −2.35 | 0.03 | 0.00 |

VASP's levels round the last filled one were these, in eV.

```
 spin component 1
 k-point     1 :       0.2300    0.2700   -0.4170
  band No.  band energies     occupation
    449       1.5391      1.00000
    450       1.5612      1.00000
    451       1.6060      1.00000
    452       1.8229      1.00000
    453       1.9724      1.00000
    454       3.1479      1.00000
    455       3.5402      0.00000
    456       3.5627      0.00000
    457       3.6849      0.00000
    458       3.7233      0.00000
    459       3.7333      0.00000
    460       3.7393      0.00000
 spin component 2
 k-point     1 :       0.2300    0.2700   -0.4170
  band No.  band energies     occupation
    448       1.0751      1.00000
    449       1.5369      1.00000
    450       1.5612      1.00000
    451       1.6077      1.00000
    452       1.8226      1.00000
    453       1.9748      1.00000
    454       3.2826      0.00000
    455       3.5687      0.00000
    456       3.6679      0.00000
    457       3.7156      0.00000
    458       3.7513      0.00000
    459       3.7616      0.00000
```

The mean potential at the atoms differs from the perfect cell's so that −0.002 eV is added to each, and the perfect cell's highest filled level, 1.962 eV, is taken away. The shares are from VASP's projections on the atoms.

| Spin | Band | Level (eV) | Filling | Atoms spanned | Largest shares |
|---|---|---|---|---|---|
| up | 454 | 1.18 | 1.00 | 25 | Nb111 6%, Nb101 6%, Nb96 6% |
| up | 455 | 1.58 | 0.00 | 26 | Nb101 7%, Nb96 6%, Nb100 6% |
| down | 453 | 0.01 | 1.00 | 30.5 | Tl114 7%, Tl120 7%, Tl116 6% |
| down | 454 | 1.32 | 0.00 | 26.8 | Nb111 5%, Nb101 5%, Nb96 5% |

The orbital that holds the electron, or part of it, spans 25 atoms and lies near the conduction band's edge, so the electron has gone to the band. From this start the defect doesn't localise that carrier, so this isn't counted as a charge state of its own. The carrier is taken as free, which leaves out any weaker binding.

##### Its transition levels

Only charge +1 counts as a state of its own, so no level is found.

#### The N-on-O substitute, on site O3

##### Charge +1, started with one Tl oxidised by two

VASP printed this energy after each step of the relaxation, in eV, and then these last iterations.

```
   1 F= -.18705540E+04 E0= -.18705540E+04  d E =-.758002E-13
   1 F= -.18775432E+04 E0= -.18775432E+04  d E =-.187754E+04
   2 F= -.18804512E+04 E0= -.18804512E+04  d E =-.188045E+04
   3 F= -.18813220E+04 E0= -.18813220E+04  d E =-.188132E+04
   4 F= -.18815335E+04 E0= -.18815335E+04  d E =-.188153E+04
   5 F= -.18816743E+04 E0= -.18816743E+04  d E =-.188167E+04
   6 F= -.18817479E+04 E0= -.18817479E+04  d E =-.188175E+04
   7 F= -.18818046E+04 E0= -.18818046E+04  d E =-.188180E+04
   8 F= -.18818202E+04 E0= -.18818202E+04  d E =-.188182E+04
   9 F= -.18818357E+04 E0= -.18818357E+04  d E =-.188184E+04
  10 F= -.18818381E+04 E0= -.18818381E+04  d E =-.188184E+04
  11 F= -.18818432E+04 E0= -.18818432E+04  d E =-.188184E+04
  12 F= -.18818439E+04 E0= -.18818439E+04  d E =-.188184E+04
  13 F= -.18818459E+04 E0= -.18818459E+04  d E =-.188185E+04
  14 F= -.18818453E+04 E0= -.18818453E+04  d E =-.188185E+04
  15 F= -.18818465E+04 E0= -.18818465E+04  d E =-.188185E+04
   1 F= -.18818462E+04 E0= -.18818462E+04  d E =-.145067E-09

       N       E                     dE             d eps       ncg     rms          rms(c)
...
DAV:   2    -0.188187932842E+04    0.56847E-01   -0.46034E-01  1215   0.153E+00    0.113E+00
DAV:   3    -0.188185732100E+04    0.22007E-01   -0.12261E-01  1365   0.610E-01    0.685E-01
DAV:   4    -0.188184607831E+04    0.11243E-01   -0.78441E-02  1305   0.541E-01    0.292E-01
DAV:   5    -0.188184614376E+04   -0.65454E-04   -0.17351E-02  1230   0.288E-01    0.222E-01
DAV:   6    -0.188184620787E+04   -0.64109E-04   -0.42071E-03  1185   0.114E-01    0.128E-01
DAV:   7    -0.188184615633E+04    0.51543E-04   -0.52500E-04   630   0.625E-02
   1 F= -.18818462E+04 E0= -.18818462E+04  d E =-.145067E-09

  free  energy   TOTEN  =     -1881.84615633 eV
  energy  without entropy=    -1881.84615633  energy(sigma->0) =    -1881.84615633
```

It started from the atoms of charge 0, with that cation's neighbours drawn in. In 17 steps F fell by 11.29 eV, E0 ended at −1881.8462 eV, and the largest force ended at 0.034 eV/Å. Its electrons are even in number, and this run had no unpaired spins. The relaxation and the second sampling of k took 21 min of wall time on 60 CPU cores.

Its atoms are N 1, O 2 to 72, K 73 to 80, Rb 81 to 88, Nb 89 to 112 and Tl 113 to 120. These are the relaxed atoms nearest to the defect, and any others that moved far.

| Atom | From the defect (Å) | Offset x, y, z (Å) | Moved (Å) |
|---|---|---|---|
| N1 (the defect's) | 0.00 | 0.00 0.00 0.00 | 0.21 |
| Nb102 | 1.98 | −1.98 0.00 −0.09 | 0.00 |
| Nb89 | 2.16 | 1.98 0.00 0.86 | 0.02 |
| Tl117 | 2.35 | 0.64 0.01 −2.26 | 0.23 |
| O35 | 2.82 | 2.32 1.42 −0.75 | 0.05 |
| O28 | 2.82 | −1.75 1.43 −1.70 | 0.05 |
| O49 | 2.83 | 2.31 −1.45 −0.72 | 0.04 |
| O44 | 2.83 | −1.76 −1.46 −1.67 | 0.05 |
| Rb83 | 2.90 | −0.03 2.88 0.29 | 0.02 |
| Rb85 | 2.90 | −0.03 −2.89 0.29 | 0.02 |
| O2 | 2.97 | −2.35 1.42 1.14 | 0.02 |
| O58 | 2.99 | −2.36 −1.44 1.14 | 0.02 |
| O3 | 3.00 | 1.63 1.42 2.09 | 0.00 |
| O57 | 3.01 | 1.63 −1.43 2.09 | 0.01 |

VASP's levels round the last filled one were these, in eV.

```
 k-point     1 :       0.2300    0.2700   -0.4170
  band No.  band energies     occupation
    450       1.1783      2.00000
    451       1.2245      2.00000
    452       1.5032      2.00000
    453       1.5749      2.00000
    454       1.6069      2.00000
    455       1.9067      2.00000
    456       2.0804      0.00000
    457       3.4773      0.00000
    458       3.6707      0.00000
    459       3.7740      0.00000
    460       3.8160      0.00000
    461       3.8348      0.00000
```

The mean potential at the atoms differs from the perfect cell's so that +0.004 eV is added to each, and the perfect cell's highest filled level, 1.962 eV, is taken away. The shares are from VASP's projections on the atoms.

| Band | Level (eV) | Filling | Atoms spanned | Largest shares |
|---|---|---|---|---|
| 455 | −0.05 | 1.00 | 18.4 | Tl118 13%, Tl114 11%, Tl116 10% |
| 456 | 0.12 | 0.00 | 12.5 | Tl117 22%, N1 13%, Tl119 7% |

The orbital that holds the hole, or part of it, spans 12.5 atoms and lies near the valence band's edge, so the hole has gone to the band. From this start the defect doesn't localise that carrier, so this isn't counted as a charge state of its own. The carrier is taken as free, which leaves out any weaker binding.

##### Charge 0

VASP printed this energy after each step of the relaxation, in eV, and then these last iterations.

```
   1 F= -.18794481E+04 E0= -.18794481E+04  d E =-.127134E-11  mag=     1.0000
   1 F= -.18788413E+04 E0= -.18788413E+04  d E =-.187884E+04  mag=     1.0012
   2 F= -.18798073E+04 E0= -.18798073E+04  d E =-.187981E+04  mag=     0.9997
   3 F= -.18798092E+04 E0= -.18798092E+04  d E =-.187981E+04  mag=     1.0001
   4 F= -.18798861E+04 E0= -.18798861E+04  d E =-.187989E+04  mag=     1.0007
   5 F= -.18798843E+04 E0= -.18798843E+04  d E =-.187988E+04  mag=     0.9994
   6 F= -.18798933E+04 E0= -.18798933E+04  d E =-.187989E+04  mag=     0.9995
   7 F= -.18798929E+04 E0= -.18798929E+04  d E =-.187989E+04  mag=     1.0007
   8 F= -.18798943E+04 E0= -.18798943E+04  d E =-.187989E+04  mag=     0.9999
   1 F= -.18798940E+04 E0= -.18798940E+04  d E =-.454431E-14  mag=     1.0000

       N       E                     dE             d eps       ncg     rms          rms(c)
...
DAV:   2    -0.187991760660E+04    0.27247E-01   -0.24464E-01  2445   0.123E+00    0.867E-01
DAV:   3    -0.187989636223E+04    0.21244E-01   -0.38413E-02  2250   0.640E-01    0.430E-01
DAV:   4    -0.187989518575E+04    0.11765E-02   -0.60841E-02  2790   0.536E-01    0.315E-01
DAV:   5    -0.187989418652E+04    0.99923E-03   -0.11420E-02  2730   0.244E-01    0.284E-01
DAV:   6    -0.187989405859E+04    0.12792E-03   -0.64092E-03  2325   0.138E-01    0.116E-01
DAV:   7    -0.187989395484E+04    0.10375E-03   -0.41564E-04  1215   0.707E-02
   1 F= -.18798940E+04 E0= -.18798940E+04  d E =-.454431E-14  mag=     1.0000

  free  energy   TOTEN  =     -1879.89395484 eV
  energy  without entropy=    -1879.89395484  energy(sigma->0) =    -1879.89395484
```

It has 1 hole more than the nominal charges would give. It started from PET-MAD's structure, with the bonds round one or two ions bent to hold the extra charge, slightly shaken. In 10 steps F fell by 0.45 eV, E0 ended at −1879.8939 eV, and the largest force ended at 0.046 eV/Å. The cell's moment is 1.00 μB. The relaxation and the second sampling of k took 28 min of wall time on 60 CPU cores.

Its atoms are N 1, O 2 to 72, K 73 to 80, Rb 81 to 88, Nb 89 to 112 and Tl 113 to 120. These are the relaxed atoms nearest to the defect, and any others that moved far or hold much spin, with the moments that VASP found in their spheres.

| Atom | From the defect (Å) | Offset x, y, z (Å) | Moved (Å) | Moment (μB) |
|---|---|---|---|---|
| N1 (the defect's) | 0.00 | 0.00 0.00 0.00 | 0.12 | 0.24 |
| Nb102 | 1.94 | −1.93 0.00 −0.18 | 0.03 | 0.00 |
| Nb89 | 2.13 | 1.99 0.00 0.77 | 0.02 | −0.01 |
| Tl117 | 2.51 | 0.64 0.00 −2.43 | 0.15 | 0.18 |
| O35 | 2.85 | 2.33 1.43 −0.82 | 0.04 | 0.00 |
| O49 | 2.86 | 2.32 −1.46 −0.81 | 0.04 | 0.00 |
| O28 | 2.86 | −1.73 1.43 −1.77 | 0.03 | 0.01 |
| O44 | 2.87 | −1.73 −1.46 −1.76 | 0.03 | 0.00 |
| Rb83 | 2.89 | −0.01 2.88 0.20 | 0.02 | 0.00 |
| Rb85 | 2.90 | −0.01 −2.89 0.20 | 0.02 | 0.00 |
| O2 | 2.94 | −2.35 1.42 1.06 | 0.02 | 0.01 |
| O58 | 2.96 | −2.35 −1.46 1.05 | 0.02 | 0.01 |
| O3 | 2.96 | 1.66 1.42 2.01 | 0.02 | 0.01 |
| O57 | 2.97 | 1.66 −1.44 2.00 | 0.02 | 0.00 |

VASP's levels round the last filled one were these, in eV.

```
 spin component 1
 k-point     1 :       0.2300    0.2700   -0.4170
  band No.  band energies     occupation
    451       1.1479      1.00000
    452       1.5041      1.00000
    453       1.5540      1.00000
    454       1.6020      1.00000
    455       1.8298      1.00000
    456       1.9693      1.00000
    457       3.4786      0.00000
    458       3.6638      0.00000
    459       3.7661      0.00000
    460       3.7961      0.00000
    461       3.8228      0.00000
    462       3.8538      0.00000
 spin component 2
 k-point     1 :       0.2300    0.2700   -0.4170
  band No.  band energies     occupation
    450       1.2363      1.00000
    451       1.2951      1.00000
    452       1.5451      1.00000
    453       1.6189      1.00000
    454       1.6565      1.00000
    455       1.9387      1.00000
    456       2.2797      0.00000
    457       3.4793      0.00000
    458       3.6657      0.00000
    459       3.7676      0.00000
    460       3.7963      0.00000
    461       3.8235      0.00000
```

The mean potential at the atoms differs from the perfect cell's so that −0.010 eV is added to each, and the perfect cell's highest filled level, 1.962 eV, is taken away. The shares are from VASP's projections on the atoms.

| Spin | Band | Level (eV) | Filling | Atoms spanned | Largest shares |
|---|---|---|---|---|---|
| up | 456 | 0.00 | 1.00 | 26.1 | Tl116 9%, Tl118 9%, Tl120 8% |
| up | 457 | 1.51 | 0.00 | 30.7 | Nb91 5%, Nb112 4%, Nb94 4% |
| down | 455 | −0.03 | 1.00 | 17 | Tl118 13%, Tl116 12%, Tl114 11% |
| down | 456 | 0.31 | 0.00 | 10 | Tl117 22%, N1 17%, Tl119 8% |

E_defect − E_perfect = −1879.8939 − (−1881.3709) = 1.477 eV.

With the second sampling of k the same atoms gave this.

```
   1 F= -.18799615E+04 E0= -.18799615E+04  d E =-.128426E-12  mag=     1.0000
```

There the difference is −1879.9615 − (−1881.4774) = 1.516 eV. The error bar is √(0.039² + 0.001²), which is rounded to 0.04 eV.

Against the pure elements, with E_F = 0, E_f = 1.477 + (−5.676) − (−8.919) = 4.72 ± 0.04 eV. It becomes 4.72 + (−1.30) − (0.00) = 3.42 eV when O-rich and 4.72 + (−2.34) − (0.00) = 2.38 eV when O-poor.

##### Charge −1

VASP printed this energy after each step of the relaxation, in eV, and then these last iterations.

```
   1 F= -.18772535E+04 E0= -.18772535E+04  d E =-.556249E-21
   1 F= -.18764401E+04 E0= -.18764401E+04  d E =-.187644E+04
   2 F= -.18776433E+04 E0= -.18776433E+04  d E =-.187764E+04
   3 F= -.18776596E+04 E0= -.18776596E+04  d E =-.187766E+04
   4 F= -.18777794E+04 E0= -.18777794E+04  d E =-.187778E+04
   5 F= -.18777752E+04 E0= -.18777752E+04  d E =-.187778E+04
   6 F= -.18777974E+04 E0= -.18777974E+04  d E =-.187780E+04
   7 F= -.18777972E+04 E0= -.18777972E+04  d E =-.187780E+04
   8 F= -.18777996E+04 E0= -.18777996E+04  d E =-.187780E+04
   9 F= -.18777989E+04 E0= -.18777989E+04  d E =-.187780E+04
  10 F= -.18777999E+04 E0= -.18777999E+04  d E =-.187780E+04
   1 F= -.18777997E+04 E0= -.18777997E+04  d E =-.207064E-23

       N       E                     dE             d eps       ncg     rms          rms(c)
...
DAV:   2    -0.187783731829E+04    0.41376E-01   -0.35334E-01  1230   0.147E+00    0.106E+00
DAV:   3    -0.187780574074E+04    0.31578E-01   -0.50821E-02  1155   0.771E-01    0.549E-01
DAV:   4    -0.187780079482E+04    0.49459E-02   -0.89111E-02  1380   0.753E-01    0.351E-01
DAV:   5    -0.187780004507E+04    0.74975E-03   -0.18541E-02  1260   0.310E-01    0.370E-01
DAV:   6    -0.187779980506E+04    0.24001E-03   -0.77763E-03  1155   0.151E-01    0.161E-01
DAV:   7    -0.187779970386E+04    0.10120E-03   -0.49554E-04   585   0.823E-02
   1 F= -.18777997E+04 E0= -.18777997E+04  d E =-.207064E-23

  free  energy   TOTEN  =     -1877.79970386 eV
  energy  without entropy=    -1877.79970386  energy(sigma->0) =    -1877.79970386
```

At this charge every ion could keep its nominal one. It started from the perfect crystal's positions, slightly shaken. In 12 steps F fell by 0.55 eV, E0 ended at −1877.7997 eV, and the largest force ended at 0.043 eV/Å. Its electrons are even in number, and this run had no unpaired spins. The relaxation and the second sampling of k took 13 min of wall time on 60 CPU cores.

Its atoms are N 1, O 2 to 72, K 73 to 80, Rb 81 to 88, Nb 89 to 112 and Tl 113 to 120. These are the relaxed atoms nearest to the defect, and any others that moved far.

| Atom | From the defect (Å) | Offset x, y, z (Å) | Moved (Å) |
|---|---|---|---|
| N1 (the defect's) | 0.00 | 0.00 0.00 0.00 | 0.04 |
| Nb102 | 1.87 | −1.84 0.01 −0.29 | 0.11 |
| Nb89 | 2.06 | 1.96 0.01 0.64 | 0.06 |
| Tl117 | 2.75 | 0.67 0.01 −2.67 | 0.02 |
| Rb85 | 2.89 | 0.01 −2.89 0.08 | 0.03 |
| O49 | 2.90 | 2.33 −1.46 −0.91 | 0.03 |
| Rb83 | 2.90 | 0.00 2.90 0.08 | 0.03 |
| O35 | 2.90 | 2.33 1.45 −0.93 | 0.04 |
| O28 | 2.91 | −1.69 1.45 −1.87 | 0.01 |
| O44 | 2.91 | −1.70 −1.46 −1.87 | 0.01 |
| O3 | 2.92 | 1.69 1.43 1.90 | 0.04 |
| O57 | 2.92 | 1.69 −1.44 1.89 | 0.04 |
| O2 | 2.92 | −2.35 1.45 0.95 | 0.04 |
| O58 | 2.92 | −2.35 −1.47 0.94 | 0.04 |

VASP's levels round the last filled one were these, in eV.

```
 k-point     1 :       0.2300    0.2700   -0.4170
  band No.  band energies     occupation
    451       1.2150      2.00000
    452       1.5507      2.00000
    453       1.5992      2.00000
    454       1.6348      2.00000
    455       1.9026      2.00000
    456       2.0466      2.00000
    457       3.4604      0.00000
    458       3.6473      0.00000
    459       3.7532      0.00000
    460       3.7635      0.00000
    461       3.8030      0.00000
    462       3.8311      0.00000
```

The mean potential at the atoms differs from the perfect cell's so that −0.023 eV is added to each, and the perfect cell's highest filled level, 1.962 eV, is taken away. The shares are from VASP's projections on the atoms.

| Band | Level (eV) | Filling | Atoms spanned | Largest shares |
|---|---|---|---|---|
| 456 | 0.06 | 1.00 | 23.2 | Tl117 12%, Tl119 10%, N1 7% |
| 457 | 1.47 | 0.00 | 29.7 | Nb89 5%, Nb112 5%, Nb91 5% |

VASP's potentials at the atoms were these, in eV.

```
       1 -67.7107       2 -76.0145       3 -76.2221       4 -76.1768       5 -76.1415
       6 -76.1873       7 -76.1428       8 -76.1240       9 -76.0993      10 -76.2035
      11 -76.1362      12 -75.9210      13 -75.8970      14 -76.2142      15 -76.1355
      16 -76.1202      17 -76.1888      18 -76.1967      19 -76.0528      20 -76.2655
      21 -76.2444      22 -76.1725      23 -76.2168      24 -76.1790      25 -76.1427
      26 -76.1752      27 -76.2518      28 -76.2244      29 -76.0827      30 -76.1619
      31 -76.2525      32 -76.2172      33 -76.1545      34 -76.1090      35 -76.1675
      36 -76.2375      37 -76.1852      38 -76.2556      39 -76.2280      40 -76.1971
      41 -76.2212      42 -76.0104      43 -76.1602      44 -76.2604      45 -76.2138
      46 -76.1344      47 -76.1546      48 -76.2366      49 -76.2021      50 -76.0835
      51 -76.0565      52 -76.1606      53 -76.1978      54 -76.1802      55 -76.1836
      56 -76.2113      57 -76.2064      58 -76.0141      59 -76.2192      60 -76.1686
      61 -76.1556      62 -76.2423      63 -76.0516      64 -76.1300      65 -76.1543
      66 -76.2459      67 -76.2331      68 -76.1623      69 -76.1193      70 -76.1842
      71 -76.2470      72 -76.1880      73 -13.0088      74 -13.0231      75 -13.0208
      76 -12.9915      77 -13.0235      78 -13.0180      79 -13.0063      80 -13.0252
      81 -13.2074      82 -13.1704      83 -13.1802      84 -13.1812      85 -13.1978
      86 -13.1932      87 -13.2211      88 -13.1662      89 -44.0979      90 -44.3184
      91 -44.3102      92 -44.2202      93 -44.2582      94 -44.3104      95 -44.3153
      96 -44.3118      97 -44.3128      98 -44.2568      99 -44.2415     100 -44.2854
     101 -44.2958     102 -43.6499     103 -44.3123     104 -44.2489     105 -44.0824
     106 -44.2535     107 -44.2970     108 -44.3362     109 -44.3115     110 -44.2451
     111 -44.2667     112 -44.3152     113 -91.2754     114 -91.2397     115 -91.2818
     116 -91.2044     117 -91.2799     118 -91.2291     119 -91.2735     120 -91.2474
```

The point-charge model gives +0.060 eV for the images. Beyond 5.75 Å the 60 far atoms' potentials differ from the model's by −0.028 V, with a scatter of 0.049 V. So E_corr = 0.060 − (−1)(−0.028) = +0.032 eV.

E_defect − E_perfect = −1877.7997 − (−1881.3709) = 3.571 eV.

With the second sampling of k the same atoms gave this.

```
   1 F= -.18778995E+04 E0= -.18778995E+04  d E =-.913060E-41
```

There the difference is −1877.8995 − (−1881.4774) = 3.578 eV. The error bar is √(0.007² + 0.049² + 0.001²), which is rounded to 0.05 eV.

Against the pure elements, with E_F = 0, E_f = 3.571 + (0.032) + (−5.676) − (−8.919) + (−1)(1.771) = 5.08 ± 0.05 eV. It becomes 5.08 + (−1.30) − (0.00) = 3.77 eV when O-rich and 5.08 + (−2.34) − (0.00) = 2.74 eV when O-poor.

##### Its transition levels

Its lowest states cross where E_F = (5.08 − (4.72))/1 = 0.36 eV, from 0 to −1.

#### The F-on-O substitute, on site O10

##### Charge +1

VASP printed this energy after each step of the relaxation, in eV, and then these last iterations.

```
   1 F= -.18814887E+04 E0= -.18814887E+04  d E =-.792853E-31
   1 F= -.18820165E+04 E0= -.18820165E+04  d E =-.188202E+04
   2 F= -.18824546E+04 E0= -.18824546E+04  d E =-.188245E+04
   3 F= -.18825432E+04 E0= -.18825432E+04  d E =-.188254E+04
   4 F= -.18826607E+04 E0= -.18826607E+04  d E =-.188266E+04
   5 F= -.18826674E+04 E0= -.18826674E+04  d E =-.188267E+04
   6 F= -.18826930E+04 E0= -.18826930E+04  d E =-.188269E+04
   7 F= -.18826956E+04 E0= -.18826956E+04  d E =-.188270E+04
   8 F= -.18827038E+04 E0= -.18827038E+04  d E =-.188270E+04
   9 F= -.18827059E+04 E0= -.18827059E+04  d E =-.188271E+04
  10 F= -.18827114E+04 E0= -.18827114E+04  d E =-.188271E+04
  11 F= -.18827125E+04 E0= -.18827125E+04  d E =-.188271E+04
  12 F= -.18827142E+04 E0= -.18827142E+04  d E =-.188271E+04
  13 F= -.18827140E+04 E0= -.18827140E+04  d E =-.188271E+04
  14 F= -.18827155E+04 E0= -.18827155E+04  d E =-.188272E+04
   1 F= -.18827153E+04 E0= -.18827153E+04  d E =-.672754E-13

       N       E                     dE             d eps       ncg     rms          rms(c)
...
DAV:   2    -0.188275712709E+04    0.45682E-01   -0.47512E-01  1245   0.177E+00    0.109E+00
DAV:   3    -0.188272367005E+04    0.33457E-01   -0.67725E-02  1380   0.836E-01    0.602E-01
DAV:   4    -0.188271602325E+04    0.76468E-02   -0.70414E-02  1410   0.700E-01    0.296E-01
DAV:   5    -0.188271569870E+04    0.32454E-03   -0.15295E-02  1320   0.289E-01    0.247E-01
DAV:   6    -0.188271540842E+04    0.29028E-03   -0.28324E-03  1110   0.115E-01    0.135E-01
DAV:   7    -0.188271526296E+04    0.14546E-03   -0.28825E-04   585   0.617E-02
   1 F= -.18827153E+04 E0= -.18827153E+04  d E =-.672754E-13

  free  energy   TOTEN  =     -1882.71526296 eV
  energy  without entropy=    -1882.71526296  energy(sigma->0) =    -1882.71526296
```

At this charge every ion could keep its nominal one. It started from the perfect crystal's positions, slightly shaken. In 16 steps F fell by 1.23 eV, E0 ended at −1882.7153 eV, and the largest force ended at 0.051 eV/Å. Its electrons are even in number, and this run had no unpaired spins. The relaxation and the second sampling of k took 16 min of wall time on 60 CPU cores.

Its atoms are O 1 to 71, F 72, K 73 to 80, Rb 81 to 88, Nb 89 to 112 and Tl 113 to 120. These are the relaxed atoms nearest to the defect, and any others that moved far.

| Atom | From the defect (Å) | Offset x, y, z (Å) | Moved (Å) |
|---|---|---|---|
| F72 (the defect's) | 0.00 | 0.00 0.00 0.00 | 0.04 |
| Nb105 | 2.22 | 0.48 −1.63 −1.43 | 0.28 |
| Nb92 | 2.23 | −0.23 1.50 1.63 | 0.10 |
| K76 | 2.74 | −1.53 1.41 −1.78 | 0.03 |
| O12 | 2.77 | −2.19 1.44 0.90 | 0.02 |
| K79 | 2.78 | −2.17 −1.42 1.00 | 0.02 |
| O52 | 2.79 | −1.55 −1.39 −1.86 | 0.04 |
| O50 | 2.82 | 0.02 −2.82 −0.01 | 0.04 |
| O63 | 2.84 | −0.63 0.03 2.77 | 0.03 |
| O33 | 2.87 | 0.03 2.87 −0.01 | 0.02 |
| O11 | 2.88 | 1.69 1.44 1.83 | 0.03 |
| O46 | 2.88 | 0.67 0.03 −2.80 | 0.04 |
| O42 | 2.88 | 2.33 −1.40 −0.94 | 0.03 |
| Tl116 | 2.91 | 2.41 1.39 −0.84 | 0.05 |

VASP's levels round the last filled one were these, in eV.

```
 k-point     1 :       0.2300    0.2700   -0.4170
  band No.  band energies     occupation
    451       1.0649      2.00000
    452       1.5269      2.00000
    453       1.5543      2.00000
    454       1.5998      2.00000
    455       1.8188      2.00000
    456       1.9567      2.00000
    457       3.4817      0.00000
    458       3.5843      0.00000
    459       3.6031      0.00000
    460       3.7373      0.00000
    461       3.7827      0.00000
    462       3.7983      0.00000
```

The mean potential at the atoms differs from the perfect cell's so that +0.016 eV is added to each, and the perfect cell's highest filled level, 1.962 eV, is taken away. The shares are from VASP's projections on the atoms.

| Band | Level (eV) | Filling | Atoms spanned | Largest shares |
|---|---|---|---|---|
| 456 | 0.01 | 1.00 | 30.4 | Tl115 6%, Tl118 6%, Tl120 6% |
| 457 | 1.54 | 0.00 | 30.6 | Nb98 5%, Nb99 5%, Nb111 5% |

VASP's potentials at the atoms were these, in eV.

```
       1 -76.2362       2 -76.2112       3 -76.1487       4 -76.2030       5 -76.2249
       6 -76.1613       7 -76.5684       8 -76.2253       9 -76.1979      10 -76.2218
      11 -76.1527      12 -76.2538      13 -76.1981      14 -76.2993      15 -76.1894
      16 -76.1511      17 -76.2342      18 -76.2182      19 -76.2239      20 -76.1994
      21 -76.1481      22 -76.1962      23 -76.2454      24 -76.2309      25 -76.2780
      26 -76.2336      27 -76.1960      28 -76.2064      29 -76.2290      30 -76.2443
      31 -76.1837      32 -76.3308      33 -76.2687      34 -76.1515      35 -76.2513
      36 -76.2449      37 -76.2320      38 -76.1975      39 -76.1601      40 -76.1916
      41 -76.2290      42 -76.1728      43 -76.5878      44 -76.2321      45 -76.1909
      46 -76.2711      47 -76.1831      48 -76.2452      49 -76.2128      50 -76.1996
      51 -76.1639      52 -76.2685      53 -76.2399      54 -76.2315      55 -76.2001
      56 -76.1672      57 -76.2102      58 -76.2395      59 -76.2116      60 -76.2499
      61 -76.2304      62 -76.1824      63 -76.1873      64 -76.1751      65 -76.2346
      66 -76.1802      67 -76.2345      68 -76.2163      69 -76.1368      70 -76.2361
      71 -76.2140      72 -81.9224      73 -12.9987      74 -12.9725      75 -12.9501
      76 -12.9855      77 -12.9983      78 -12.9889      79 -12.9621      80 -12.9545
      81 -13.1093      82 -13.1566      83 -13.1135      84 -13.1241      85 -13.1130
      86 -13.1598      87 -13.1162      88 -13.1371      89 -44.3105      90 -44.3153
      91 -44.3132      92 -44.3057      93 -44.2864      94 -44.2896      95 -44.2891
      96 -44.3187      97 -44.3155      98 -44.4031      99 -44.3903     100 -44.2896
     101 -44.2956     102 -44.3159     103 -44.3248     104 -44.3291     105 -44.3385
     106 -44.3145     107 -44.2802     108 -44.3177     109 -44.3083     110 -44.3105
     111 -44.3611     112 -44.2813     113 -91.2006     114 -91.2105     115 -91.1991
     116 -91.2167     117 -91.2034     118 -91.2175     119 -91.1981     120 -91.2018
```

The point-charge model gives +0.060 eV for the images. Beyond 5.75 Å the 60 far atoms' potentials differ from the model's by +0.009 V, with a scatter of 0.037 V. So E_corr = 0.060 − (+1)(0.009) = +0.051 eV.

E_defect − E_perfect = −1882.7153 − (−1881.3709) = −1.344 eV.

With the second sampling of k the same atoms gave this.

```
   1 F= -.18827810E+04 E0= -.18827810E+04  d E =-.523920E-12
```

There the difference is −1882.7810 − (−1881.4774) = −1.304 eV. The error bar is √(0.041² + 0.037² + 0.001²), which is rounded to 0.06 eV.

Against the pure elements, with E_F = 0, E_f = −1.344 + (0.051) + (−5.676) − (−2.857) + (+1)(1.771) = −2.34 ± 0.06 eV. It becomes −2.34 + (−1.30) − (−3.30) = −0.35 eV when O-rich and −2.34 + (−2.34) − (−3.75) = −0.94 eV when O-poor.

##### Charge 0

VASP printed this energy after each step of the relaxation, in eV, and then these last iterations.

```
   1 F= -.18780653E+04 E0= -.18780653E+04  d E =-.278689E-09  mag=     1.0000
   1 F= -.18780404E+04 E0= -.18780404E+04  d E =-.187804E+04  mag=     1.0000
   2 F= -.18791312E+04 E0= -.18791312E+04  d E =-.187913E+04  mag=     0.9999
   3 F= -.18789760E+04 E0= -.18789760E+04  d E =-.187898E+04  mag=     0.9999
   4 F= -.18793103E+04 E0= -.18793103E+04  d E =-.187931E+04  mag=     0.9999
   5 F= -.18792890E+04 E0= -.18792890E+04  d E =-.187929E+04  mag=     1.0000
   6 F= -.18793356E+04 E0= -.18793356E+04  d E =-.187934E+04  mag=     0.9999
   7 F= -.18793338E+04 E0= -.18793338E+04  d E =-.187933E+04  mag=     1.0000
   8 F= -.18793441E+04 E0= -.18793441E+04  d E =-.187934E+04  mag=     1.0000
   9 F= -.18793376E+04 E0= -.18793376E+04  d E =-.187934E+04  mag=     1.0000
  10 F= -.18793488E+04 E0= -.18793488E+04  d E =-.187935E+04  mag=     1.0000
  11 F= -.18792672E+04 E0= -.18792672E+04  d E =-.187927E+04  mag=     1.0000
  12 F= -.18793491E+04 E0= -.18793491E+04  d E =-.187935E+04  mag=     1.0000
  13 F= -.18793434E+04 E0= -.18793434E+04  d E =-.187934E+04  mag=     1.0000
  14 F= -.18793502E+04 E0= -.18793502E+04  d E =-.187935E+04  mag=     1.0000
  15 F= -.18791709E+04 E0= -.18791709E+04  d E =-.187917E+04  mag=     1.0000
  16 F= -.18793508E+04 E0= -.18793508E+04  d E =-.187935E+04  mag=     1.0000
  17 F= -.18793452E+04 E0= -.18793452E+04  d E =-.187935E+04  mag=     1.0000
   1 F= -.18793468E+04 E0= -.18793468E+04  d E =-.154383E-05  mag=     1.0000

       N       E                     dE             d eps       ncg     rms          rms(c)
DAV:   1    -0.187934679860E+04   -0.18793E+04   -0.52385E-04  1140   0.610E-02    0.116E-01
DAV:   2    -0.187934681716E+04   -0.18555E-04   -0.18202E-04  1050   0.526E-02    0.319E-02
DAV:   3    -0.187934682722E+04   -0.10056E-04   -0.10256E-04  1050   0.222E-02
   1 F= -.18793468E+04 E0= -.18793468E+04  d E =-.154383E-05  mag=     1.0000

  free  energy   TOTEN  =     -1879.34682722 eV
  energy  without entropy=    -1879.34682567  energy(sigma->0) =    -1879.34682644
```

It started from PET-MAD's structure, with the bonds round one or two ions bent to hold the extra charge, slightly shaken. In 19 steps F fell by 1.28 eV, E0 ended at −1879.3468 eV, and the largest force ended at 0.076 eV/Å. The cell's moment is 1.00 μB. The relaxation and the second sampling of k took 52 min of wall time on 60 CPU cores.

Its atoms are O 1 to 71, F 72, K 73 to 80, Rb 81 to 88, Nb 89 to 112 and Tl 113 to 120. These are the relaxed atoms nearest to the defect, and any others that moved far or hold much spin, with the moments that VASP found in their spheres.

| Atom | From the defect (Å) | Offset x, y, z (Å) | Moved (Å) | Moment (μB) |
|---|---|---|---|---|
| F72 (the defect's) | 0.00 | 0.00 0.00 0.00 | 0.05 | 0.00 |
| Nb105 | 2.22 | 0.47 −1.62 −1.44 | 0.28 | 0.04 |
| Nb92 | 2.23 | −0.24 1.50 1.62 | 0.10 | 0.04 |
| K76 | 2.74 | −1.54 1.41 −1.78 | 0.02 | 0.00 |
| O12 | 2.77 | −2.19 1.41 0.94 | 0.03 | 0.00 |
| K79 | 2.78 | −2.17 −1.42 1.00 | 0.03 | 0.00 |
| O52 | 2.79 | −1.55 −1.42 −1.84 | 0.04 | 0.00 |
| O50 | 2.83 | 0.04 −2.83 0.00 | 0.04 | 0.00 |
| O63 | 2.86 | −0.61 0.01 2.79 | 0.02 | 0.00 |
| O46 | 2.86 | 0.68 0.02 −2.78 | 0.06 | 0.00 |
| O33 | 2.86 | 0.04 2.86 0.01 | 0.03 | 0.00 |
| O11 | 2.88 | 1.69 1.42 1.86 | 0.02 | 0.00 |
| O42 | 2.89 | 2.34 −1.42 −0.93 | 0.02 | 0.00 |
| Tl116 | 2.90 | 2.40 1.39 −0.84 | 0.04 | 0.00 |

VASP's levels round the last filled one were these, in eV.

```
 spin component 1
 k-point     1 :       0.2300    0.2700   -0.4170
  band No.  band energies     occupation
    452       1.5306      1.00000
    453       1.5536      1.00000
    454       1.5984      1.00000
    455       1.8152      1.00000
    456       1.9674      1.00000
    457       3.2093      0.99999
    458       3.4792      0.00000
    459       3.5137      0.00000
    460       3.5945      0.00000
    461       3.6648      0.00000
    462       3.7215      0.00000
    463       3.7408      0.00000
 spin component 2
 k-point     1 :       0.2300    0.2700   -0.4170
  band No.  band energies     occupation
    451       1.0677      1.00000
    452       1.5284      1.00000
    453       1.5537      1.00000
    454       1.6001      1.00000
    455       1.8148      1.00000
    456       1.9697      1.00000
    457       3.3287      0.00001
    458       3.5081      0.00000
    459       3.5423      0.00000
    460       3.6909      0.00000
    461       3.7105      0.00000
    462       3.7519      0.00000
```

The mean potential at the atoms differs from the perfect cell's so that −0.001 eV is added to each, and the perfect cell's highest filled level, 1.962 eV, is taken away. The shares are from VASP's projections on the atoms.

| Spin | Band | Level (eV) | Filling | Atoms spanned | Largest shares |
|---|---|---|---|---|---|
| up | 457 | 1.25 | 1.00 | 28.4 | Nb103 4%, Nb90 4%, Nb106 4% |
| up | 458 | 1.52 | 0.00 | 22 | Nb98 8%, Nb99 8%, Nb100 6% |
| down | 456 | 0.01 | 1.00 | 30.5 | Tl115 7%, Tl117 7%, Tl119 6% |
| down | 457 | 1.37 | 0.00 | 28.5 | Nb95 4%, Nb94 4%, Nb100 4% |

The orbital that holds the electron, or part of it, spans 28.4 atoms and lies near the conduction band's edge, so the electron has gone to the band. From this start the defect doesn't localise that carrier, so this isn't counted as a charge state of its own. The carrier is taken as free, which leaves out any weaker binding.

##### Its transition levels

Only charge +1 counts as a state of its own, so no level is found.

#### The Ba-on-Tl substitute, on site Tl2

##### Charge +1

VASP printed this energy after each step of the relaxation, in eV, and then these last iterations.

```
   1 F= -.18623412E+04 E0= -.18623412E+04  d E =-.553876E-37
   1 F= -.18606341E+04 E0= -.18606341E+04  d E =-.186063E+04
   2 F= -.18628094E+04 E0= -.18628094E+04  d E =-.186281E+04
   3 F= -.18627234E+04 E0= -.18627234E+04  d E =-.186272E+04
   4 F= -.18628384E+04 E0= -.18628384E+04  d E =-.186284E+04
   5 F= -.18628362E+04 E0= -.18628362E+04  d E =-.186284E+04
   6 F= -.18628474E+04 E0= -.18628474E+04  d E =-.186285E+04
   7 F= -.18628459E+04 E0= -.18628459E+04  d E =-.186285E+04
   8 F= -.18628482E+04 E0= -.18628482E+04  d E =-.186285E+04
   9 F= -.18628470E+04 E0= -.18628470E+04  d E =-.186285E+04
  10 F= -.18628486E+04 E0= -.18628486E+04  d E =-.186285E+04
   1 F= -.18628484E+04 E0= -.18628484E+04  d E =-.548021E-12

       N       E                     dE             d eps       ncg     rms          rms(c)
...
DAV:   2    -0.186286658881E+04    0.24004E-01   -0.16636E-01  1200   0.997E-01    0.688E-01
DAV:   3    -0.186285046726E+04    0.16122E-01   -0.31406E-02  1155   0.530E-01    0.324E-01
DAV:   4    -0.186284920209E+04    0.12652E-02   -0.37734E-02  1350   0.407E-01    0.258E-01
DAV:   5    -0.186284851048E+04    0.69161E-03   -0.76241E-03  1440   0.196E-01    0.198E-01
DAV:   6    -0.186284853963E+04   -0.29149E-04   -0.31323E-03  1125   0.101E-01    0.946E-02
DAV:   7    -0.186284844961E+04    0.90022E-04   -0.24787E-04   585   0.555E-02
   1 F= -.18628484E+04 E0= -.18628484E+04  d E =-.548021E-12

  free  energy   TOTEN  =     -1862.84844961 eV
  energy  without entropy=    -1862.84844961  energy(sigma->0) =    -1862.84844961
```

At this charge every ion could keep its nominal one. It started from the perfect crystal's positions, slightly shaken. In 12 steps F fell by 0.51 eV, E0 ended at −1862.8484 eV, and the largest force ended at 0.027 eV/Å. Its electrons are even in number, and this run had no unpaired spins. The relaxation and the second sampling of k took 21 min of wall time on 60 CPU cores.

Its atoms are O 1 to 72, K 73 to 80, Rb 81 to 88, Nb 89 to 112, Ba 113 and Tl 114 to 120. These are the relaxed atoms nearest to the defect, and any others that moved far.

| Atom | From the defect (Å) | Offset x, y, z (Å) | Moved (Å) |
|---|---|---|---|
| Ba113 (the defect's) | 0.00 | 0.00 0.00 0.00 | 0.04 |
| O65 | 2.75 | −0.67 0.00 2.67 | 0.05 |
| O58 | 2.77 | 1.61 1.41 1.75 | 0.05 |
| O55 | 2.77 | 1.61 −1.42 1.75 | 0.05 |
| O6 | 2.82 | −0.03 −2.82 −0.07 | 0.05 |
| O42 | 2.82 | −0.03 2.82 −0.07 | 0.05 |
| O44 | 2.82 | 2.25 1.39 −0.99 | 0.05 |
| O51 | 2.83 | −2.31 1.42 0.83 | 0.05 |
| O45 | 2.84 | 2.25 −1.41 −1.00 | 0.05 |
| O14 | 2.85 | −2.31 −1.43 0.84 | 0.05 |
| O47 | 2.90 | 0.61 0.00 −2.84 | 0.05 |
| O43 | 2.91 | −1.67 1.39 −1.92 | 0.05 |
| O10 | 2.92 | −1.67 −1.41 −1.93 | 0.05 |
| Nb104 | 3.46 | −1.30 0.00 −3.21 | 0.05 |

VASP's levels round the last filled one were these, in eV.

```
 k-point     1 :       0.2300    0.2700   -0.4170
  band No.  band energies     occupation
    449       1.0166      2.00000
    450       1.1998      2.00000
    451       1.4953      2.00000
    452       1.5309      2.00000
    453       1.7232      2.00000
    454       1.8568      2.00000
    455       3.4086      0.00000
    456       3.6019      0.00000
    457       3.6966      0.00000
    458       3.7333      0.00000
    459       3.7618      0.00000
    460       3.7743      0.00000
```

The mean potential at the atoms differs from the perfect cell's so that +0.031 eV is added to each, and the perfect cell's highest filled level, 1.962 eV, is taken away. The shares are from VASP's projections on the atoms.

| Band | Level (eV) | Filling | Atoms spanned | Largest shares |
|---|---|---|---|---|
| 454 | −0.07 | 1.00 | 21 | Tl118 12%, Tl116 11%, Tl119 8% |
| 455 | 1.48 | 0.00 | 30.5 | Nb108 4%, Nb91 4%, Nb103 4% |

VASP's potentials at the atoms were these, in eV.

```
       1 -76.3367       2 -76.2417       3 -76.2041       4 -76.2744       5 -76.3091
       6 -76.1371       7 -76.2474       8 -76.3231       9 -76.2858      10 -76.0987
      11 -76.2071      12 -76.2896      13 -76.2437      14 -76.1378      15 -76.2407
      16 -76.2100      17 -76.2962      18 -76.2640      19 -76.3021      20 -76.2311
      21 -76.2092      22 -76.3118      23 -76.2556      24 -76.1990      25 -76.2292
      26 -76.3069      27 -76.2856      28 -76.2081      29 -76.1943      30 -76.2757
      31 -76.2249      32 -76.2053      33 -76.1882      34 -76.1950      35 -76.2825
      36 -76.2547      37 -76.3070      38 -76.2439      39 -76.2033      40 -76.2752
      41 -76.2936      42 -76.1309      43 -76.1379      44 -76.2286      45 -76.1829
      46 -76.2130      47 -76.1290      48 -76.2763      49 -76.2479      50 -76.2712
      51 -76.0912      52 -76.2040      53 -76.3094      54 -76.3242      55 -76.2228
      56 -76.2532      57 -76.1963      58 -76.1714      59 -76.2515      60 -76.1903
      61 -76.2389      62 -76.2884      63 -76.2516      64 -76.2048      65 -76.1036
      66 -76.3014      67 -76.2319      68 -76.2194      69 -76.1695      70 -76.1844
      71 -76.2721      72 -76.2446      73 -12.9874      74 -12.9746      75 -12.9923
      76 -12.9749      77 -12.9840      78 -12.9398      79 -12.9879      80 -12.9698
      81 -13.1755      82 -13.1298      83 -13.1704      84 -13.1357      85 -13.1569
      86 -13.1273      87 -13.1725      88 -13.1332      89 -44.3205      90 -44.3799
      91 -44.3941      92 -44.3201      93 -44.3086      94 -44.3404      95 -44.3197
      96 -44.3853      97 -44.3823      98 -44.3128      99 -44.3079     100 -44.3212
     101 -44.3337     102 -44.3677     103 -44.3887     104 -44.3119     105 -44.3025
     106 -44.3357     107 -44.3375     108 -44.3768     109 -44.3311     110 -44.2776
     111 -44.3021     112 -44.3142     113 -40.5538     114 -91.2676     115 -91.2461
     116 -91.2548     117 -91.2409     118 -91.2664     119 -91.2557     120 -91.2430
```

The point-charge model gives +0.060 eV for the images. Beyond 5.75 Å the 62 far atoms' potentials differ from the model's by +0.051 V, with a scatter of 0.022 V. So E_corr = 0.060 − (+1)(0.051) = +0.009 eV.

E_defect − E_perfect = −1862.8484 − (−1881.3709) = 18.522 eV.

With the second sampling of k the same atoms gave this.

```
   1 F= -.18629456E+04 E0= -.18629456E+04  d E =-.244807E-48
```

There the difference is −1862.9456 − (−1881.4774) = 18.532 eV. The error bar is √(0.009² + 0.022² + 0.001²), which is rounded to 0.03 eV.

Against the pure elements, with E_F = 0, E_f = 18.522 + (0.009) + (−52.815) − (−26.195) + (+1)(1.771) = −6.32 ± 0.03 eV. It becomes −6.32 + (−0.44) − (−4.28) = −2.48 eV when O-rich and −6.32 + (0.01) − (−3.24) = −3.07 eV when O-poor.

##### Charge 0

VASP printed this energy after each step of the relaxation, in eV, and then these last iterations.

```
   1 F= -.18584790E+04 E0= -.18584790E+04  d E =-.108048E-04  mag=     1.0030
   1 F= -.18579879E+04 E0= -.18579879E+04  d E =-.185799E+04  mag=     0.9999
   2 F= -.18593935E+04 E0= -.18593935E+04  d E =-.185939E+04  mag=     0.9998
   3 F= -.18591812E+04 E0= -.18591812E+04  d E =-.185918E+04  mag=     1.0002
   4 F= -.18594919E+04 E0= -.18594919E+04  d E =-.185949E+04  mag=     1.0003
   5 F= -.18594945E+04 E0= -.18594945E+04  d E =-.185949E+04  mag=     0.9996
   6 F= -.18595668E+04 E0= -.18595668E+04  d E =-.185957E+04  mag=     0.9999
   7 F= -.18595624E+04 E0= -.18595624E+04  d E =-.185956E+04  mag=     1.0000
   8 F= -.18595763E+04 E0= -.18595763E+04  d E =-.185958E+04  mag=     0.9999
   9 F= -.18595706E+04 E0= -.18595705E+04  d E =-.185957E+04  mag=     1.0000
  10 F= -.18595819E+04 E0= -.18595819E+04  d E =-.185958E+04  mag=     1.0000
  11 F= -.18595828E+04 E0= -.18595828E+04  d E =-.185958E+04  mag=     0.9999
  12 F= -.18595838E+04 E0= -.18595838E+04  d E =-.185958E+04  mag=     1.0000
  13 F= -.18595837E+04 E0= -.18595837E+04  d E =-.185958E+04  mag=     1.0001
  14 F= -.18595848E+04 E0= -.18595848E+04  d E =-.185958E+04  mag=     0.9999
  15 F= -.18595846E+04 E0= -.18595846E+04  d E =-.185958E+04  mag=     0.9998
   1 F= -.18595851E+04 E0= -.18595851E+04  d E =-.339102E-06  mag=     1.0000

       N       E                     dE             d eps       ncg     rms          rms(c)
...
DAV:   2    -0.185960035028E+04    0.17454E-01   -0.15892E-01  2610   0.103E+00    0.704E-01
DAV:   3    -0.185958879005E+04    0.11560E-01   -0.21491E-02  2565   0.462E-01    0.382E-01
DAV:   4    -0.185958542110E+04    0.33689E-02   -0.32577E-02  2835   0.465E-01    0.222E-01
DAV:   5    -0.185958531674E+04    0.10436E-03   -0.73043E-03  2640   0.190E-01    0.210E-01
DAV:   6    -0.185958510985E+04    0.20689E-03   -0.32450E-03  2220   0.102E-01    0.832E-02
DAV:   7    -0.185958506414E+04    0.45707E-04   -0.24695E-04  1140   0.560E-02
   1 F= -.18595851E+04 E0= -.18595851E+04  d E =-.339102E-06  mag=     1.0000

  free  energy   TOTEN  =     -1859.58506414 eV
  energy  without entropy=    -1859.58506380  energy(sigma->0) =    -1859.58506397
```

It started from PET-MAD's structure, with the bonds round one or two ions bent to hold the extra charge, slightly shaken. In 17 steps F fell by 1.11 eV, E0 ended at −1859.5851 eV, and the largest force ended at 0.019 eV/Å. The cell's moment is 1.00 μB. The relaxation and the second sampling of k took 36 min of wall time on 60 CPU cores.

Its atoms are O 1 to 72, K 73 to 80, Rb 81 to 88, Nb 89 to 112, Ba 113 and Tl 114 to 120. These are the relaxed atoms nearest to the defect, and any others that moved far or hold much spin, with the moments that VASP found in their spheres.

| Atom | From the defect (Å) | Offset x, y, z (Å) | Moved (Å) | Moment (μB) |
|---|---|---|---|---|
| Ba113 (the defect's) | 0.00 | 0.00 0.00 0.00 | 0.05 | 0.00 |
| O65 | 2.77 | −0.66 −0.02 2.69 | 0.04 | 0.00 |
| O58 | 2.78 | 1.63 1.39 1.77 | 0.04 | 0.00 |
| O55 | 2.79 | 1.62 −1.43 1.77 | 0.04 | 0.00 |
| O42 | 2.80 | −0.02 2.80 −0.06 | 0.06 | 0.00 |
| O51 | 2.82 | −2.29 1.40 0.85 | 0.06 | 0.00 |
| O44 | 2.82 | 2.26 1.38 −0.98 | 0.05 | 0.00 |
| O6 | 2.84 | −0.02 −2.84 −0.05 | 0.03 | 0.00 |
| O14 | 2.85 | −2.31 −1.44 0.85 | 0.05 | 0.00 |
| O45 | 2.86 | 2.28 −1.43 −0.98 | 0.04 | 0.00 |
| O47 | 2.88 | 0.62 −0.02 −2.81 | 0.07 | 0.00 |
| O43 | 2.89 | −1.67 1.38 −1.91 | 0.06 | 0.00 |
| O10 | 2.90 | −1.66 −1.43 −1.91 | 0.06 | 0.00 |
| Nb104 | 3.48 | −1.32 0.02 −3.22 | 0.08 | 0.06 |

VASP's levels round the last filled one were these, in eV.

```
 spin component 1
 k-point     1 :       0.2300    0.2700   -0.4170
  band No.  band energies     occupation
    450       1.2005      1.00000
    451       1.4964      1.00000
    452       1.5297      1.00000
    453       1.7183      1.00000
    454       1.8692      1.00000
    455       3.0969      1.00000
    456       3.4954      0.00000
    457       3.5069      0.00000
    458       3.6292      0.00000
    459       3.6706      0.00000
    460       3.6872      0.00000
    461       3.7158      0.00000
 spin component 2
 k-point     1 :       0.2300    0.2700   -0.4170
  band No.  band energies     occupation
    449       1.0089      1.00000
    450       1.2023      1.00000
    451       1.4946      1.00000
    452       1.5301      1.00000
    453       1.7182      1.00000
    454       1.8707      1.00000
    455       3.2260      0.00000
    456       3.5244      0.00000
    457       3.6207      0.00000
    458       3.6604      0.00000
    459       3.6988      0.00000
    460       3.7148      0.00000
```

The mean potential at the atoms differs from the perfect cell's so that +0.015 eV is added to each, and the perfect cell's highest filled level, 1.962 eV, is taken away. The shares are from VASP's projections on the atoms.

| Spin | Band | Level (eV) | Filling | Atoms spanned | Largest shares |
|---|---|---|---|---|---|
| up | 455 | 1.15 | 1.00 | 26.7 | Nb108 5%, Nb91 5%, Nb94 5% |
| up | 456 | 1.55 | 0.00 | 28.1 | Nb101 5%, Nb96 5%, Nb103 5% |
| down | 454 | −0.08 | 1.00 | 21.1 | Tl118 12%, Tl116 11%, Tl119 8% |
| down | 455 | 1.28 | 0.00 | 27.4 | Nb108 5%, Nb91 5%, Nb94 5% |

The orbital that holds the electron, or part of it, spans 26.7 atoms and lies near the conduction band's edge, so the electron has gone to the band. From this start the defect doesn't localise that carrier, so this isn't counted as a charge state of its own. The carrier is taken as free, which leaves out any weaker binding.

##### Its transition levels

Only charge +1 counts as a state of its own, so no level is found.

#### The H interstitial, from void 6

##### Charge +1

VASP printed this energy after each step of the relaxation, in eV, and then these last iterations.

```
   1 F= -.18874961E+04 E0= -.18874961E+04  d E =-.113452E-24
   1 F= -.18874239E+04 E0= -.18874239E+04  d E =-.188742E+04
   2 F= -.18877159E+04 E0= -.18877159E+04  d E =-.188772E+04
   3 F= -.18877372E+04 E0= -.18877372E+04  d E =-.188774E+04
   4 F= -.18877918E+04 E0= -.18877918E+04  d E =-.188779E+04
   5 F= -.18877972E+04 E0= -.18877972E+04  d E =-.188780E+04
   6 F= -.18878079E+04 E0= -.18878079E+04  d E =-.188781E+04
   7 F= -.18878121E+04 E0= -.18878121E+04  d E =-.188781E+04
   8 F= -.18878159E+04 E0= -.18878159E+04  d E =-.188782E+04
   9 F= -.18878168E+04 E0= -.18878168E+04  d E =-.188782E+04
  10 F= -.18878181E+04 E0= -.18878181E+04  d E =-.188782E+04
  11 F= -.18878182E+04 E0= -.18878182E+04  d E =-.188782E+04
  12 F= -.18878187E+04 E0= -.18878187E+04  d E =-.188782E+04
   1 F= -.18878186E+04 E0= -.18878186E+04  d E =-.620501E-43

       N       E                     dE             d eps       ncg     rms          rms(c)
DAV:   1    -0.188785326348E+04   -0.18879E+04   -0.16855E+00  1080   0.299E+00    0.977E-01
DAV:   2    -0.188783219284E+04    0.21071E-01   -0.15407E-01  1080   0.104E+00    0.658E-01
DAV:   3    -0.188781996927E+04    0.12224E-01   -0.25880E-02  1140   0.479E-01    0.330E-01
DAV:   4    -0.188781892417E+04    0.10451E-02   -0.24596E-02  1350   0.348E-01    0.196E-01
DAV:   5    -0.188781868883E+04    0.23534E-03   -0.40503E-03  1275   0.145E-01    0.166E-01
DAV:   6    -0.188781864476E+04    0.44077E-04   -0.14361E-03   960   0.758E-02
   1 F= -.18878186E+04 E0= -.18878186E+04  d E =-.620501E-43

  free  energy   TOTEN  =     -1887.81864476 eV
  energy  without entropy=    -1887.81864476  energy(sigma->0) =    -1887.81864476
```

At this charge every ion could keep its nominal one. It started from PET-MAD's structure, slightly shaken. In 14 steps F fell by 0.32 eV, E0 ended at −1887.8186 eV, and the largest force ended at 0.028 eV/Å. Its electrons are even in number, and this run had no unpaired spins. The relaxation and the second sampling of k took 9 min of wall time on 60 CPU cores.

Its atoms are H 1, O 2 to 73, K 74 to 81, Rb 82 to 89, Nb 90 to 113 and Tl 114 to 121. These are the relaxed atoms nearest to the defect, and any others that moved far.

| Atom | From the defect (Å) | Offset x, y, z (Å) | Moved (Å) |
|---|---|---|---|
| H1 (the defect's) | 0.00 | 0.00 0.00 0.00 |  |
| O70 | 0.97 | −0.39 0.67 0.59 | 0.09 |
| O62 | 2.25 | 0.26 0.71 −2.12 | 0.04 |
| O33 | 2.26 | −0.39 −2.13 0.65 | 0.03 |
| Tl121 | 2.30 | 2.17 −0.72 −0.19 | 0.19 |
| K81 | 2.45 | −2.03 −0.70 −1.17 | 0.10 |
| Nb112 | 2.49 | 0.08 2.38 −0.74 | 0.27 |
| Nb105 | 2.50 | −0.63 −0.74 2.31 | 0.09 |
| O48 | 2.91 | 1.28 −0.72 2.51 | 0.02 |
| O61 | 2.92 | 1.94 2.16 −0.29 | 0.02 |
| O29 | 3.05 | 0.25 −2.14 −2.15 | 0.03 |
| O49 | 3.15 | −2.62 −0.72 1.59 | 0.03 |
| O72 | 3.17 | −1.97 2.16 −1.22 | 0.01 |
| Nb100 | 3.51 | 0.06 −3.44 −0.66 | 0.14 |

VASP's levels round the last filled one were these, in eV.

```
 k-point     1 :       0.2300    0.2700   -0.4170
  band No.  band energies     occupation
    451       1.0804      2.00000
    452       1.5496      2.00000
    453       1.5682      2.00000
    454       1.6154      2.00000
    455       1.8278      2.00000
    456       1.9693      2.00000
    457       3.4255      0.00000
    458       3.7091      0.00000
    459       3.7575      0.00000
    460       3.7717      0.00000
    461       3.7963      0.00000
    462       3.8170      0.00000
```

The mean potential at the atoms differs from the perfect cell's so that +0.003 eV is added to each, and the perfect cell's highest filled level, 1.962 eV, is taken away. The shares are from VASP's projections on the atoms.

| Band | Level (eV) | Filling | Atoms spanned | Largest shares |
|---|---|---|---|---|
| 456 | 0.01 | 1.00 | 30.5 | Tl115 6%, Tl114 6%, Tl117 6% |
| 457 | 1.47 | 0.00 | 28.3 | Nb100 6%, Nb111 6%, Nb101 5% |

VASP's potentials at the atoms were these, in eV.

```
       1 -39.9004       2 -76.2248       3 -76.1773       4 -76.1220       5 -76.2143
       6 -76.2108       7 -76.1302       8 -76.2149       9 -76.2300      10 -76.1911
      11 -76.4049      12 -76.1662      13 -76.2261      14 -76.1794      15 -76.1850
      16 -76.2138      17 -76.1138      18 -76.2278      19 -76.2190      20 -76.2505
      21 -76.1754      22 -76.1053      23 -76.1871      24 -76.2701      25 -76.2020
      26 -76.2207      27 -76.2305      28 -76.1985      29 -76.2552      30 -76.1402
      31 -76.2253      32 -76.1643      33 -76.2750      34 -76.2455      35 -76.1361
      36 -76.2163      37 -76.2105      38 -76.2157      39 -76.1858      40 -76.1278
      41 -76.1848      42 -76.2211      43 -76.1721      44 -76.2775      45 -76.2294
      46 -76.1763      47 -76.1972      48 -76.1200      49 -76.2441      50 -76.1658
      51 -76.2335      52 -76.1646      53 -76.1121      54 -76.2204      55 -76.1857
      56 -76.2439      57 -76.1750      58 -76.1294      59 -76.1845      60 -76.2064
      61 -76.1510      62 -76.2720      63 -76.2185      64 -76.1572      65 -76.4165
      66 -76.1860      67 -76.2059      68 -76.1829      69 -76.2880      70 -76.9379
      71 -76.1178      72 -76.2546      73 -76.2805      74 -12.9594      75 -12.9551
      76 -12.9323      77 -12.9316      78 -12.9586      79 -12.9461      80 -12.9527
      81 -13.0479      82 -13.0940      83 -13.1226      84 -13.1056      85 -13.1081
      86 -13.0977      87 -13.0944      88 -13.1061      89 -13.1226      90 -44.2632
      91 -44.3168      92 -44.3095      93 -44.2924      94 -44.2440      95 -44.2690
      96 -44.2700      97 -44.3074      98 -44.3210      99 -44.2742     100 -44.3566
     101 -44.2680     102 -44.2638     103 -44.3189     104 -44.2907     105 -44.2247
     106 -44.3127     107 -44.2666     108 -44.2670     109 -44.3041     110 -44.3202
     111 -44.3608     112 -44.2556     113 -44.2645     114 -91.1820     115 -91.2039
     116 -91.1982     117 -91.1870     118 -91.1848     119 -91.1924     120 -91.1853
     121 -91.3780
```

The point-charge model gives +0.060 eV for the images. Beyond 5.75 Å the 57 far atoms' potentials differ from the model's by −0.002 V, with a scatter of 0.040 V. So E_corr = 0.060 − (+1)(−0.002) = +0.062 eV.

E_defect − E_perfect = −1887.8186 − (−1881.3709) = −6.448 eV.

With the second sampling of k the same atoms gave this.

```
   1 F= -.18878948E+04 E0= -.18878948E+04  d E =-.353014E-40
```

There the difference is −1887.8948 − (−1881.4774) = −6.417 eV. The error bar is √(0.030² + 0.040² + 0.001²), which is rounded to 0.05 eV.

Against the pure elements, with E_F = 0, E_f = −6.448 + (0.062) − (−3.410) + (+1)(1.771) = −1.20 ± 0.05 eV. It becomes −1.20 − (−0.97) = −0.24 eV when O-rich and −1.20 − (−0.45) = −0.75 eV when O-poor.

##### Charge 0

VASP printed this energy after each step of the relaxation, in eV, and then these last iterations.

```
   1 F= -.18839037E+04 E0= -.18839037E+04  d E =-.808296E-06  mag=     1.0008
   1 F= -.18840579E+04 E0= -.18840579E+04  d E =-.188406E+04  mag=     1.0000
   2 F= -.18843784E+04 E0= -.18843784E+04  d E =-.188438E+04  mag=     1.0000
   3 F= -.18843960E+04 E0= -.18843960E+04  d E =-.188440E+04  mag=     1.0000
   4 F= -.18844734E+04 E0= -.18844734E+04  d E =-.188447E+04  mag=     1.0000
   5 F= -.18844851E+04 E0= -.18844851E+04  d E =-.188449E+04  mag=     1.0000
   6 F= -.18845021E+04 E0= -.18845021E+04  d E =-.188450E+04  mag=     1.0000
   7 F= -.18845069E+04 E0= -.18845069E+04  d E =-.188451E+04  mag=     1.0000
   8 F= -.18845132E+04 E0= -.18845132E+04  d E =-.188451E+04  mag=     1.0000
   9 F= -.18845145E+04 E0= -.18845145E+04  d E =-.188451E+04  mag=     1.0000
  10 F= -.18845171E+04 E0= -.18845171E+04  d E =-.188452E+04  mag=     1.0000
  11 F= -.18845172E+04 E0= -.18845172E+04  d E =-.188452E+04  mag=     1.0000
  12 F= -.18845186E+04 E0= -.18845186E+04  d E =-.188452E+04  mag=     1.0000
  13 F= -.18845181E+04 E0= -.18845181E+04  d E =-.188452E+04  mag=     1.0000
  14 F= -.18845192E+04 E0= -.18845192E+04  d E =-.188452E+04  mag=     1.0000
  15 F= -.18845187E+04 E0= -.18845187E+04  d E =-.188452E+04  mag=     1.0000
   1 F= -.18845194E+04 E0= -.18845194E+04  d E =-.515822E-07  mag=     1.0000

       N       E                     dE             d eps       ncg     rms          rms(c)
...
DAV:   2    -0.188453318539E+04    0.14081E-01   -0.13500E-01  2550   0.929E-01    0.647E-01
DAV:   3    -0.188452246320E+04    0.10722E-01   -0.17873E-02  2445   0.430E-01    0.333E-01
DAV:   4    -0.188451979324E+04    0.26700E-02   -0.32535E-02  2670   0.446E-01    0.202E-01
DAV:   5    -0.188451956904E+04    0.22420E-03   -0.74899E-03  2520   0.194E-01    0.202E-01
DAV:   6    -0.188451948893E+04    0.80113E-04   -0.42209E-03  2265   0.109E-01    0.883E-02
DAV:   7    -0.188451940163E+04    0.87305E-04   -0.27826E-04  1140   0.591E-02
   1 F= -.18845194E+04 E0= -.18845194E+04  d E =-.515822E-07  mag=     1.0000

  free  energy   TOTEN  =     -1884.51940163 eV
  energy  without entropy=    -1884.51940157  energy(sigma->0) =    -1884.51940160
```

It started from PET-MAD's structure, with the bonds round one or two ions bent to hold the extra charge, slightly shaken. In 17 steps F fell by 0.62 eV, E0 ended at −1884.5194 eV, and the largest force ended at 0.019 eV/Å. The cell's moment is 1.00 μB. The relaxation and the second sampling of k took 33 min of wall time on 60 CPU cores.

Its atoms are H 1, O 2 to 73, K 74 to 81, Rb 82 to 89, Nb 90 to 113 and Tl 114 to 121. These are the relaxed atoms nearest to the defect, and any others that moved far or hold much spin, with the moments that VASP found in their spheres.

| Atom | From the defect (Å) | Offset x, y, z (Å) | Moved (Å) | Moment (μB) |
|---|---|---|---|---|
| H1 (the defect's) | 0.00 | 0.00 0.00 0.00 |  | 0.00 |
| O70 | 0.97 | −0.40 0.67 0.59 | 0.09 | 0.00 |
| O33 | 2.25 | −0.40 −2.12 0.64 | 0.03 | 0.00 |
| O62 | 2.26 | 0.24 0.71 −2.13 | 0.05 | 0.00 |
| Tl121 | 2.29 | 2.16 −0.72 −0.23 | 0.19 | 0.00 |
| K81 | 2.47 | −2.05 −0.69 −1.19 | 0.11 | 0.00 |
| Nb105 | 2.49 | −0.65 −0.74 2.29 | 0.09 | 0.02 |
| Nb112 | 2.50 | 0.05 2.38 −0.76 | 0.26 | 0.02 |
| O48 | 2.90 | 1.27 −0.72 2.51 | 0.03 | 0.00 |
| O61 | 2.91 | 1.92 2.16 −0.30 | 0.02 | 0.00 |
| O29 | 3.05 | 0.26 −2.14 −2.16 | 0.03 | −0.01 |
| O49 | 3.16 | −2.64 −0.72 1.59 | 0.05 | 0.00 |
| O72 | 3.18 | −1.98 2.17 −1.22 | 0.02 | 0.00 |
| Nb100 | 3.49 | 0.02 −3.42 −0.69 | 0.16 | 0.06 |

VASP's levels round the last filled one were these, in eV.

```
 spin component 1
 k-point     1 :       0.2300    0.2700   -0.4170
  band No.  band energies     occupation
    452       1.5486      1.00000
    453       1.5700      1.00000
    454       1.6112      1.00000
    455       1.8279      1.00000
    456       1.9816      1.00000
    457       3.1600      1.00000
    458       3.5757      0.00000
    459       3.6066      0.00000
    460       3.7024      0.00000
    461       3.7407      0.00000
    462       3.7678      0.00000
    463       3.8050      0.00000
 spin component 2
 k-point     1 :       0.2300    0.2700   -0.4170
  band No.  band energies     occupation
    451       1.0817      1.00000
    452       1.5461      1.00000
    453       1.5701      1.00000
    454       1.6127      1.00000
    455       1.8275      1.00000
    456       1.9838      1.00000
    457       3.3003      0.00000
    458       3.6339      0.00000
    459       3.6841      0.00000
    460       3.7338      0.00000
    461       3.7693      0.00000
    462       3.7958      0.00000
```

The mean potential at the atoms differs from the perfect cell's so that −0.013 eV is added to each, and the perfect cell's highest filled level, 1.962 eV, is taken away. The shares are from VASP's projections on the atoms.

| Spin | Band | Level (eV) | Filling | Atoms spanned | Largest shares |
|---|---|---|---|---|---|
| up | 457 | 1.18 | 1.00 | 24.3 | Nb106 6%, Nb103 6%, Nb111 6% |
| up | 458 | 1.60 | 0.00 | 27.5 | Nb92 6%, Nb95 5%, Nb97 5% |
| down | 456 | 0.01 | 1.00 | 30.2 | Tl120 7%, Tl114 7%, Tl118 7% |
| down | 457 | 1.32 | 0.00 | 26.3 | Nb106 5%, Nb103 5%, Nb111 5% |

The orbital that holds the electron, or part of it, spans 24.3 atoms and lies near the conduction band's edge, so the electron has gone to the band. From this start the defect doesn't localise that carrier, so this isn't counted as a charge state of its own. The carrier is taken as free, which leaves out any weaker binding.

##### Charge −1

VASP printed this energy after each step of the relaxation, in eV, and then these last iterations.

```
   1 F= -.18790779E+04 E0= -.18790779E+04  d E =-.849586E-05  mag=     2.0099
   1 F= -.18797691E+04 E0= -.18797691E+04  d E =-.187977E+04  mag=     0.0001
   2 F= -.18806735E+04 E0= -.18806735E+04  d E =-.188067E+04  mag=    -0.0000
   3 F= -.18807805E+04 E0= -.18807805E+04  d E =-.188078E+04  mag=     0.0003
   4 F= -.18811443E+04 E0= -.18811443E+04  d E =-.188114E+04  mag=    -0.0001
   5 F= -.18811701E+04 E0= -.18811701E+04  d E =-.188117E+04  mag=     0.0000
   6 F= -.18812594E+04 E0= -.18812594E+04  d E =-.188126E+04  mag=     0.0000
   7 F= -.18812744E+04 E0= -.18812744E+04  d E =-.188127E+04  mag=     0.0000
   8 F= -.18813054E+04 E0= -.18813054E+04  d E =-.188131E+04  mag=    -0.0000
   9 F= -.18813085E+04 E0= -.18813085E+04  d E =-.188131E+04  mag=     0.0001
  10 F= -.18813259E+04 E0= -.18813259E+04  d E =-.188133E+04  mag=    -0.0000
  11 F= -.18813290E+04 E0= -.18813290E+04  d E =-.188133E+04  mag=    -0.0001
  12 F= -.18813351E+04 E0= -.18813351E+04  d E =-.188134E+04  mag=     0.0001
  13 F= -.18813368E+04 E0= -.18813368E+04  d E =-.188134E+04  mag=    -0.0000
  14 F= -.18813407E+04 E0= -.18813407E+04  d E =-.188134E+04  mag=     0.0000
  15 F= -.18813420E+04 E0= -.18813420E+04  d E =-.188134E+04  mag=     0.0000
  16 F= -.18813439E+04 E0= -.18813439E+04  d E =-.188134E+04  mag=    -0.0000
  17 F= -.18813440E+04 E0= -.18813440E+04  d E =-.188134E+04  mag=    -0.0000
  18 F= -.18813457E+04 E0= -.18813457E+04  d E =-.188135E+04  mag=     0.0000
   1 F= -.18813459E+04 E0= -.18813459E+04  d E =-.201304E-41  mag=    -0.0000

       N       E                     dE             d eps       ncg     rms          rms(c)
...
DAV:   2    -0.188140081113E+04    0.73026E-01   -0.65361E-01  2625   0.212E+00    0.142E+00
DAV:   3    -0.188136067921E+04    0.40132E-01   -0.98390E-02  2820   0.919E-01    0.727E-01
DAV:   4    -0.188134797956E+04    0.12700E-01   -0.91505E-02  2970   0.761E-01    0.393E-01
DAV:   5    -0.188134692015E+04    0.10594E-02   -0.20048E-02  2670   0.327E-01    0.329E-01
DAV:   6    -0.188134601295E+04    0.90720E-03   -0.73248E-03  2160   0.167E-01    0.174E-01
DAV:   7    -0.188134587088E+04    0.14207E-03   -0.86251E-04  1380   0.829E-02
   1 F= -.18813459E+04 E0= -.18813459E+04  d E =-.201304E-41  mag=    -0.0000

  free  energy   TOTEN  =     -1881.34587088 eV
  energy  without entropy=    -1881.34587088  energy(sigma->0) =    -1881.34587088
```

It has 2 electrons more than the nominal charges would give. It started from PET-MAD's structure, with the bonds round one or two ions bent to hold the extra charge, slightly shaken. In 20 steps F fell by 2.27 eV, E0 ended at −1881.3459 eV, and the largest force ended at 0.042 eV/Å. The cell's moment is 0.00 μB. The relaxation and the second sampling of k took 31 min of wall time on 60 CPU cores.

Its atoms are H 1, O 2 to 73, K 74 to 81, Rb 82 to 89, Nb 90 to 113 and Tl 114 to 121. These are the relaxed atoms nearest to the defect, and any others that moved far or hold much spin, with the moments that VASP found in their spheres.

| Atom | From the defect (Å) | Offset x, y, z (Å) | Moved (Å) | Moment (μB) |
|---|---|---|---|---|
| H1 (the defect's) | 0.00 | 0.00 0.00 0.00 |  | 0.00 |
| O70 | 0.97 | −0.40 0.67 0.58 | 0.09 | 0.00 |
| O33 | 2.24 | −0.40 −2.11 0.63 | 0.04 | 0.00 |
| O62 | 2.27 | 0.25 0.72 −2.14 | 0.06 | 0.00 |
| Tl121 | 2.28 | 2.15 −0.71 −0.27 | 0.20 | 0.00 |
| Nb105 | 2.49 | −0.68 −0.74 2.27 | 0.10 | 0.00 |
| K81 | 2.49 | −2.06 −0.67 −1.22 | 0.12 | 0.00 |
| Nb112 | 2.50 | 0.01 2.38 −0.77 | 0.25 | 0.00 |
| O48 | 2.90 | 1.27 −0.72 2.51 | 0.05 | 0.00 |
| O61 | 2.91 | 1.92 2.16 −0.31 | 0.02 | 0.00 |
| O29 | 3.05 | 0.26 −2.14 −2.16 | 0.05 | 0.00 |
| O49 | 3.17 | −2.64 −0.72 1.60 | 0.07 | 0.00 |
| O72 | 3.19 | −1.99 2.17 −1.23 | 0.03 | 0.00 |
| Nb100 | 3.49 | −0.03 −3.42 −0.70 | 0.16 | 0.00 |

VASP's levels round the last filled one were these, in eV. The second spin's were the same.

```
 spin component 1
 k-point     1 :       0.2300    0.2700   -0.4170
  band No.  band energies     occupation
    452       1.5411      1.00000
    453       1.5708      1.00000
    454       1.6054      1.00000
    455       1.8326      1.00000
    456       1.9935      1.00000
    457       3.1009      1.00000
    458       3.5226      0.00000
    459       3.5415      0.00000
    460       3.7169      0.00000
    461       3.7460      0.00000
    462       3.7725      0.00000
    463       3.8178      0.00000
```

The mean potential at the atoms differs from the perfect cell's so that −0.030 eV is added to each, and the perfect cell's highest filled level, 1.962 eV, is taken away. The shares are from VASP's projections on the atoms.

| Band | Level (eV) | Filling | Atoms spanned | Largest shares |
|---|---|---|---|---|
| 457 | 1.11 | 1.00 | 23.1 | Nb106 6%, Nb98 6%, Nb99 6% |
| 458 | 1.53 | 0.00 | 27.9 | Nb92 5%, Nb91 4%, Nb103 4% |

VASP's potentials at the atoms were these, in eV.

```
       1 -39.9885       2 -76.3102       3 -76.2388       4 -75.9651       5 -76.0445
       6 -76.0526       7 -76.0127       8 -76.2635       9 -76.3190      10 -76.0493
      11 -76.4704      12 -75.9458      13 -76.0171      14 -76.2393      15 -76.2624
      16 -76.2518      17 -75.9610      18 -76.0626      19 -76.0129      20 -76.3053
      21 -76.2263      22 -75.9995      23 -76.1002      24 -76.0375      25 -75.9370
      26 -76.2819      27 -76.3205      28 -76.1447      29 -76.2110      30 -76.0522
      31 -76.1512      32 -76.2255      33 -76.3045      34 -76.2306      35 -76.0113
      36 -76.0076      37 -76.0364      38 -76.2861      39 -76.2335      40 -76.0017
      41 -76.0616      42 -76.0119      43 -76.0660      44 -76.3396      45 -76.3183
      46 -76.0926      47 -76.2018      48 -76.0516      49 -76.0825      50 -76.2280
      51 -76.3118      52 -76.1350      53 -76.0002      54 -76.1579      55 -76.1260
      56 -76.3253      57 -76.2261      58 -76.0063      59 -76.1050      60 -76.1136
      61 -76.0185      62 -76.3060      63 -76.2985      64 -76.0051      65 -76.4438
      66 -75.9508      67 -76.0523      68 -76.2331      69 -76.3200      70 -77.0103
      71 -75.9614      72 -76.0374      73 -76.0192      74 -13.0272      75 -13.0308
      76 -13.0139      77 -13.0156      78 -13.0501      79 -13.0358      80 -13.0298
      81 -13.0904      82 -13.1498      83 -13.1919      84 -13.1494      85 -13.1755
      86 -13.1567      87 -13.1982      88 -13.1513      89 -13.1956      90 -44.2104
      91 -44.2387      92 -44.2918      93 -44.2341      94 -44.2122      95 -44.2273
      96 -44.1967      97 -44.2660      98 -44.2196      99 -44.1976     100 -44.2441
     101 -44.1813     102 -44.2404     103 -44.2240     104 -44.2679     105 -44.2344
     106 -44.2027     107 -44.1793     108 -44.1656     109 -44.2780     110 -44.2527
     111 -44.2241     112 -44.2360     113 -44.2331     114 -91.2294     115 -91.2805
     116 -91.2222     117 -91.2510     118 -91.2388     119 -91.2837     120 -91.2227
     121 -91.4691
```

The point-charge model gives +0.060 eV for the images. Beyond 5.75 Å the 57 far atoms' potentials differ from the model's by −0.095 V, with a scatter of 0.096 V. So E_corr = 0.060 − (−1)(−0.095) = −0.035 eV.

E_defect − E_perfect = −1881.3459 − (−1881.3709) = 0.025 eV.

With the second sampling of k the same atoms gave this.

```
   1 F= -.18808777E+04 E0= -.18808777E+04  d E =-.215784E-04  mag=     0.0000
```

There the difference is −1880.8777 − (−1881.4774) = 0.600 eV. The error bar is √(0.575² + 0.096² + 0.001²), which is rounded to 0.58 eV.

Against the pure elements, with E_F = 0, E_f = 0.025 + (−0.035) − (−3.410) + (−1)(1.771) = 1.63 ± 0.58 eV. It becomes 1.63 − (−0.97) = 2.60 eV when O-rich and 1.63 − (−0.45) = 2.08 eV when O-poor.

##### Its transition levels

Its lowest states cross where E_F = (1.63 − (−1.20))/2 = 1.42 eV, from +1 to −1.

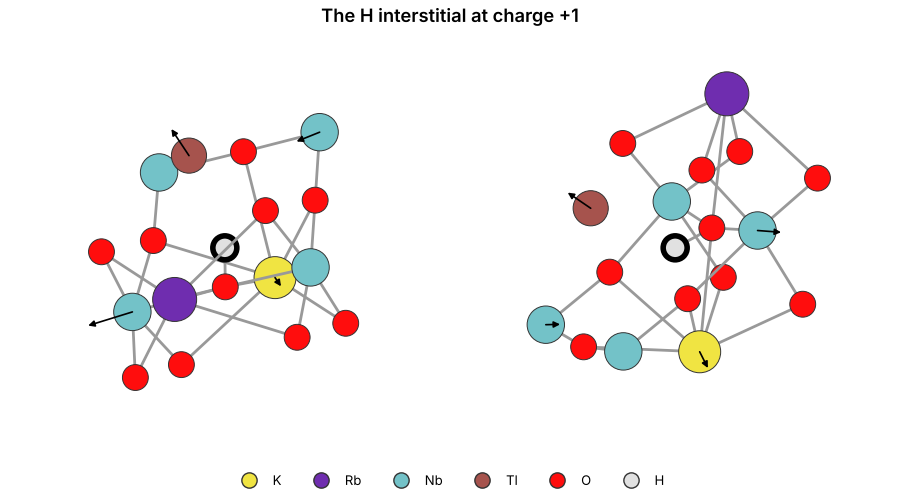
The relaxed atoms within 3.7 Å of the H interstitial at charge +1, in two views. The defect's own atom has a thick black ring. An arrow starts at an atom's new place and shows the move that brought it there, 4 times enlarged, where that is over 0.1 Å.

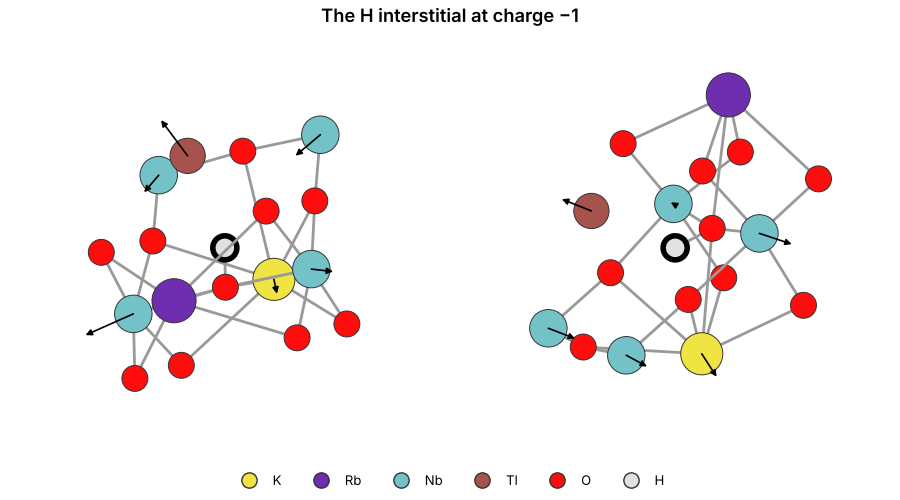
The relaxed atoms within 3.7 Å of the H interstitial at charge −1, in two views. The defect's own atom has a thick black ring. An arrow starts at an atom's new place and shows the move that brought it there, 5 times enlarged, where that is over 0.1 Å.

### All the dopants' energies

| Dopant | Charge | O-rich (eV) | O-poor (eV) | Error bar (eV) |
|---|---|---|---|---|
| Ba-on-K substitute | +1 | −2.32 | −2.91 | 0.03 |
| Ti-on-Nb substitute | −1 | 1.01 | 1.60 | 0.05 |
| W-on-Nb substitute | +1 | −1.19 | −1.64 | 0.06 |
| N-on-O substitute | 0 | 3.42 | 2.38 | 0.04 |
| N-on-O substitute | −1 | 3.77 | 2.74 | 0.05 |
| F-on-O substitute | +1 | −0.35 | −0.94 | 0.06 |
| Ba-on-Tl substitute | +1 | −2.48 | −3.07 | 0.03 |
| H interstitial | +1 | −0.24 | −0.75 | 0.05 |
| H interstitial | −1 | 2.60 | 2.08 | 0.58 |

These are for a Fermi level at the valence band's top. A value that stays negative at the crystal's own Fermi level means that the dopant would alloy with it, or form a compound that wasn't counted.

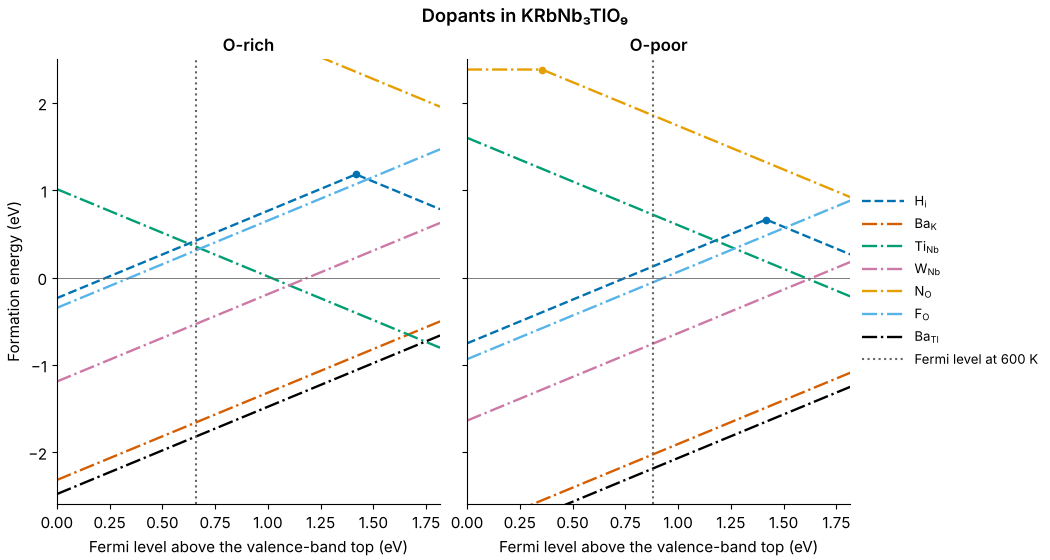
Each dopant's formation energy against the Fermi level, in the lowest of the charge states that gave an energy, under O-rich and O-poor conditions. A line's slope is the charge, and a dot is a transition level. Each dopant is as rich as its element and the binaries that were calculated allow, and its subscript is the site that it takes, or i between the sites. The dotted line is the Fermi level at which the undoped crystal is neutral at 600 K. Lines above 2.5 eV or below −2.6 eV are cut off.

| Dopant | Transition levels (eV above the valence band's top) |
|---|---|
| Ba-on-K substitute | +1 throughout, of the charges tried |
| Ti-on-Nb substitute | −1 throughout, of the charges tried |
| W-on-Nb substitute | +1 throughout, of the charges tried |
| N-on-O substitute | (0/−1) at 0.36 ± 0.06 |
| F-on-O substitute | +1 throughout, of the charges tried |
| Ba-on-Tl substitute | +1 throughout, of the charges tried |
| H interstitial | (+1/−1) at 1.42 ± 0.28 |

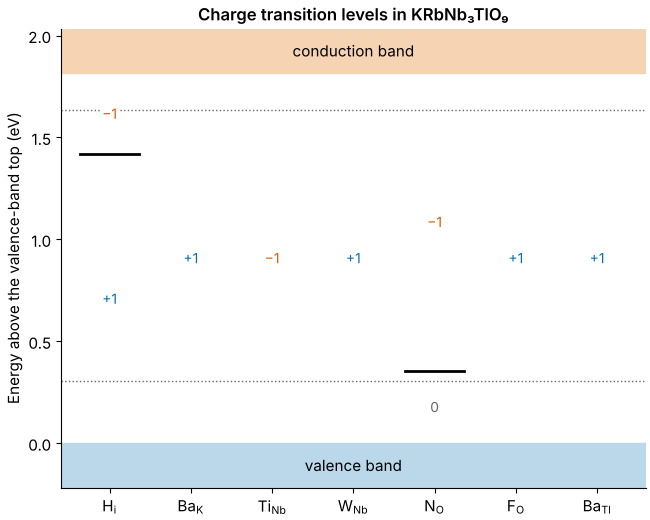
Each dopant's transition levels in the gap, as black bars, with the charge that it takes for a Fermi level between them. Only some charges were tried, so a level can be missing, most of all for a dear defect. One without a bar keeps one of those charges across the gap, and a range too narrow for a label has none. The band edges are HSE06's, and the dotted lines are those of r²SCAN+rVV10.

### What doping would give

For each dopant the neutrality of the crystal was solved again, with 1.0×10¹⁸ of its atoms per cm³ put in whether or not they would dissolve. The native defects reach equilibrium with them at 600 K, and all are then frozen and cooled to 300 K. Where native defects are cheap they take up a dopant's charge, and the carriers stay near the undoped crystal's, which has 4.5×10¹⁴ holes and under 1 electrons per cm³ when O-rich and 5.2×10¹² holes and under 1 electrons per cm³ when O-poor.

| Dopant | Condition | Fermi level at 600 K (eV) | Commonest native defect (cm⁻³) | Fermi level at 300 K (eV) | Free holes (cm⁻³) | Free electrons (cm⁻³) | Self-trapped carriers (cm⁻³) | The sought free carrier, middle 68% of 150 draws from the error bars |
|---|---|---|---|---|---|---|---|---|
| Ba-on-K substitute | O-rich | 0.97 | K-on-Tl antisite, 2.3×10²¹ | 1.42 | under 1 | 7.5×10¹² | under 1 | electrons, under 1 to 2.8×10¹³ |
| Ba-on-K substitute | O-poor | 1.49 | K-on-Tl antisite, 2.3×10²¹ | 1.68 | under 1 | 2.0×10¹⁷ | under 1 | electrons, 1.2×10¹⁷ to 2.8×10¹⁷ |
| Ti-on-Nb substitute | O-rich | 0.26 | K-on-Tl antisite, 2.3×10²¹ | 0.10 | 1.0×10¹⁸ | under 1 | under 1 | holes, 1.0×10¹⁸ |
| Ti-on-Nb substitute | O-poor | 0.48 | K-on-Tl antisite, 2.3×10²¹ | 0.21 | 1.4×10¹⁶ | under 1 | under 1 | holes, 3.7×10¹⁵ to 2.9×10¹⁶ |
| W-on-Nb substitute | O-rich | 0.97 | K-on-Tl antisite, 2.3×10²¹ | 1.42 | under 1 | 7.5×10¹² | under 1 | electrons, under 1 to 2.8×10¹³ |
| W-on-Nb substitute | O-poor | 1.49 | K-on-Tl antisite, 2.3×10²¹ | 1.68 | under 1 | 2.0×10¹⁷ | under 1 | electrons, 1.2×10¹⁷ to 2.8×10¹⁷ |
| N-on-O substitute | O-rich | 0.32 | K-on-Tl antisite, 2.3×10²¹ | 0.23 | 7.7×10¹⁵ | under 1 | under 1 | holes, 2.4×10¹⁵ to 3.1×10¹⁶ |
| N-on-O substitute | O-poor | 0.48 | K-on-Tl antisite, 2.3×10²¹ | 0.41 | 6.0×10¹² | under 1 | under 1 | holes, 9.0×10¹¹ to 3.1×10¹³ |
| F-on-O substitute | O-rich | 0.97 | K-on-Tl antisite, 2.3×10²¹ | 1.42 | under 1 | 7.5×10¹² | under 1 | electrons, under 1 to 2.8×10¹³ |
| F-on-O substitute | O-poor | 1.49 | K-on-Tl antisite, 2.3×10²¹ | 1.68 | under 1 | 2.0×10¹⁷ | under 1 | electrons, 1.2×10¹⁷ to 2.8×10¹⁷ |
| Ba-on-Tl substitute | O-rich | 0.97 | K-on-Tl antisite, 2.3×10²¹ | 1.42 | under 1 | 7.5×10¹² | under 1 | electrons, under 1 to 2.8×10¹³ |
| Ba-on-Tl substitute | O-poor | 1.49 | K-on-Tl antisite, 2.3×10²¹ | 1.68 | under 1 | 2.0×10¹⁷ | under 1 | electrons, 1.2×10¹⁷ to 2.8×10¹⁷ |
| H interstitial | O-rich | 0.97 | K-on-Tl antisite, 2.3×10²¹ | 1.26 | under 1 | 1.4×10¹⁰ | under 1 | electrons, under 1 to 4.0×10¹² |
| H interstitial | O-poor | 1.41 | K-on-Tl antisite, 2.3×10²¹ | 1.41 | under 1 | 6.2×10¹² | under 1 | electrons, 2.2×10⁷ to 1.1×10¹⁷ |

### Limits

Each dopant was tried on one site, from one start for each charge, and all of hydrogen's charges started from its neutral structure. One that would rather sit elsewhere, or pair with a native defect, could compensate itself, and that wasn't tested. The error bars leave out the cell's size and the functional.

## Optical transitions of the defects in polymorph F2 of KRbNb₃TlO₉

Light moves an electron faster than the atoms can follow. So a defect absorbs at its level's distance from a band plus the energy by which its new charge then relaxes, and emits at that distance less the relaxation of its old one. Each of those relaxation energies needs one charge calculated with the atoms where the other charge had left them.

The supercell of 120 atoms, the settings of VASP's r²SCAN+rVV10, the formation energy and the crystal's chemical potentials are those of the native point defects. There the perfect cell's energy was −1881.3709 eV, and HSE06's band edges gave E_v = 1.771 eV and a gap of 1.82 eV.

In such a cell the atoms screen the old charge q′, and only the electrons screen the new one, q. A unit charge's images cost 0.3313 eV with the electronic permittivity (as DFT gave it for the dielectric response, with principal values of 4.95, 5.50 and 5.52) and 0.0600 eV with the static one, so the relaxed atoms hold a charge p = −q′(1 − 0.0600/0.3313). After Gake, Kumagai, Freysoldt and Oba, the correction is then the old charge's own, less 0.3313(q′ + p)², plus 0.3313(q + p)², less (q + p)C + (q − q′)C′. C is the constant by which the sudden change of potential at the far atoms differs from a point charge's, and C′ is the old charge's such constant, from its table. That point charge is put on the atom with the largest share of the orbital, if that is over a quarter, and otherwise on the defect. A transition's error bar has those two constants' scatter and the two states' change with k. Levels in the gap were taken with common defects first. The list needn't be complete, and some of its defects may be rare.

### The Nb-on-Tl antisite (+4/+3)

Among the native defects, the two relaxed states gave these values.

| State | E_defect − E_perfect (eV) | Far atoms' constant (V) | E_corr (eV) | E_f against the pure elements, at E_F = 0 (eV) |
|---|---|---|---|---|
| Nb-on-Tl antisite at +4 | 15.274 | 0.119 | 0.483 | −5.44 |
| Nb-on-Tl antisite at +3 | 18.152 | 0.104 | 0.229 | −4.59 |

At charge +4, with the atoms of charge +3, VASP ended with these iterations and levels, in eV.

```
       N       E                     dE             d eps       ncg     rms          rms(c)
...
DAV:   3    -0.186565719435E+04    0.51127E-01   -0.19656E+00  1365   0.295E+00    0.532E+00
DAV:   4    -0.186564530354E+04    0.11891E-01   -0.33168E-01  1305   0.130E+00    0.100E+00
DAV:   5    -0.186563936373E+04    0.59398E-02   -0.85884E-02  1440   0.690E-01    0.543E-01
DAV:   6    -0.186563914978E+04    0.21395E-03   -0.14270E-02  1245   0.269E-01    0.201E-01
DAV:   7    -0.186563924756E+04   -0.97781E-04   -0.46336E-03  1200   0.131E-01    0.132E-01
DAV:   8    -0.186563919662E+04    0.50937E-04   -0.43532E-04   585   0.662E-02
   1 F= -.18656392E+04 E0= -.18656392E+04  d E =-.165362E-12

  free  energy   TOTEN  =     -1865.63919662 eV
  energy  without entropy=    -1865.63919662  energy(sigma->0) =    -1865.63919662

 k-point     1 :       0.2300    0.2700   -0.4170
  band No.  band energies     occupation
    448       0.9759      2.00000
    449       1.2026      2.00000
    450       1.4701      2.00000
    451       1.5236      2.00000
    452       1.6969      2.00000
    453       1.8769      2.00000
    454       2.2986      0.00000
    455       2.8327      0.00000
    456       3.1709      0.00000
    457       3.4532      0.00000
    458       3.5021      0.00000
    459       3.6153      0.00000
```

This single point took 2 min of wall time on 60 CPU cores. Its potentials at the atoms were these, and are compared with those of the old charge's relaxed cell. Its atoms are O 1 to 72, K 73 to 80, Rb 81 to 88, Nb 89 to 113 and Tl 114 to 120.

```
       1 -76.5498       2 -76.1441       3 -76.0517       4 -76.3310       5 -76.2916
       6 -76.4809       7 -76.2328       8 -76.3473       9 -76.3253      10 -76.4452
      11 -76.1544      12 -76.2299      13 -76.1251      14 -76.5692      15 -76.2082
      16 -76.0423      17 -76.2514      18 -76.2346      19 -76.3518      20 -76.0884
      21 -76.1444      22 -76.2771      23 -76.1664      24 -76.1182      25 -76.1755
      26 -76.2822      27 -76.5218      28 -76.4785      29 -76.1412      30 -76.1885
      31 -76.0860      32 -76.1464      33 -76.1983      34 -76.0695      35 -76.1367
      36 -76.1374      37 -76.3138      38 -76.1262      39 -76.0315      40 -76.3978
      41 -76.5393      42 -77.5588      43 -76.5666      44 -76.7389      45 -76.5159
      46 -76.4715      47 -76.4715      48 -76.2367      49 -76.2514      50 -76.4898
      51 -77.3718      52 -76.1517      53 -76.5521      54 -76.3412      55 -76.7332
      56 -76.2307      57 -76.0807      58 -77.5704      59 -76.2345      60 -76.2156
      61 -76.4789      62 -76.5558      63 -76.5558      64 -76.1901      65 -77.4510
      66 -76.5111      67 -76.1370      68 -76.2716      69 -76.2197      70 -76.0399
      71 -76.2458      72 -76.5462      73 -12.7604      74 -12.7242      75 -12.8280
      76 -12.8021      77 -12.8590      78 -12.8788      79 -12.9135      80 -12.7982
      81 -12.9343      82 -12.9947      83 -12.9839      84 -13.1079      85 -13.1244
      86 -13.1250      87 -13.0190      88 -13.3663      89 -44.2175      90 -44.5978
      91 -44.3949      92 -44.2894      93 -44.4746      94 -44.2392      95 -44.2043
      96 -44.3752      97 -44.3125      98 -44.2480      99 -44.2439     100 -44.1885
     101 -44.2414     102 -44.4769     103 -44.6871     104 -44.5251     105 -44.4845
     106 -44.3883     107 -46.3350     108 -44.3657     109 -44.4153     110 -44.5114
     111 -44.4707     112 -44.3481     113 -44.2156     114 -91.0779     115 -91.1159
     116 -91.1770     117 -91.2595     118 -91.2037     119 -91.2150     120 -91.3149
```

Here p = −2.457, and C = 0.017 V with a scatter of 0.018 V, so the correction is 0.229 − 0.3313 × (0.543)² + 0.3313 × (1.543)² − (1.543)(0.017) − (+1)(0.104) = +0.790 eV. Charge +4 then relaxes by (−1865.6392 + (0.790)) − (−1866.0968 + (0.483)) = 0.77 eV.

At charge +3, with the atoms of charge +4, VASP ended with these iterations and levels, in eV.

```
       N       E                     dE             d eps       ncg     rms          rms(c)
...
DAV:  20    -0.186278791274E+04   -0.68563E-03   -0.22752E-02  1590   0.907E-02    0.404E-01
DAV:  21    -0.186278737002E+04    0.54272E-03   -0.14232E-02  1500   0.707E-02    0.253E-01
DAV:  22    -0.186278776257E+04   -0.39255E-03   -0.94782E-03  1455   0.575E-02    0.281E-01
DAV:  23    -0.186278744616E+04    0.31641E-03   -0.59415E-03  1425   0.473E-02    0.144E-01
DAV:  24    -0.186278767738E+04   -0.23122E-03   -0.36913E-03  1320   0.377E-02    0.187E-01
DAV:  25    -0.186278750848E+04    0.16890E-03   -0.21922E-03  1260   0.325E-02
   1 F= -.18627875E+04 E0= -.18627869E+04  d E =-.121383E-02  mag=    -1.0003

  free  energy   TOTEN  =     -1862.78750848 eV
  energy  without entropy=    -1862.78629465  energy(sigma->0) =    -1862.78690157

 spin component 1
 k-point     1 :       0.2300    0.2700   -0.4170
  band No.  band energies     occupation
    448       0.9716      1.00000
    449       1.1415      1.00000
    450       1.4253      1.00000
    451       1.4655      1.00000
    452       1.6429      1.00000
    453       1.7933      1.00000
    454       3.4325      0.00006
    455       3.5257      0.00000
    456       3.6182      0.00000
    457       3.6630      0.00000
    458       3.7328      0.00000
    459       3.7703      0.00000
 spin component 2
 k-point     1 :       0.2300    0.2700   -0.4170
  band No.  band energies     occupation
    449       1.1387      1.00000
    450       1.4244      1.00000
    451       1.4639      1.00000
    452       1.6382      1.00000
    453       1.7918      1.00000
    454       3.3479      0.98267
    455       3.4077      0.01728
    456       3.4950      0.00000
    457       3.5969      0.00000
    458       3.6300      0.00000
    459       3.7197      0.00000
    460       3.7429      0.00000
```

This single point took 4 min of wall time on 60 CPU cores. Its potentials at the atoms were these, and are compared with those of the old charge's relaxed cell. Its atoms are O 1 to 72, K 73 to 80, Rb 81 to 88, Nb 89 to 113 and Tl 114 to 120.

```
       1 -76.4361       2 -76.2193       3 -76.1858       4 -76.4515       5 -76.5416
       6 -76.4012       7 -76.3357       8 -76.5564       9 -76.4253      10 -76.2251
      11 -76.3011      12 -76.4010      13 -76.2715      14 -76.2209      15 -76.2254
      16 -76.2375      17 -76.4749      18 -76.3345      19 -76.4748      20 -76.2694
      21 -76.2810      22 -76.5678      23 -76.2980      24 -76.2088      25 -76.2553
      26 -76.3736      27 -76.4964      28 -76.2876      29 -76.1678      30 -76.3539
      31 -76.2443      32 -76.2228      33 -76.3361      34 -76.2609      35 -76.3430
      36 -76.3284      37 -76.3107      38 -76.2135      39 -76.2561      40 -76.4221
      41 -76.2455      42 -76.2231      43 -76.3220      44 -76.4047      45 -76.1208
      46 -76.2818      47 -76.1953      48 -76.2995      49 -76.1998      50 -76.3245
      51 -76.2392      52 -76.1998      53 -76.3575      54 -76.2934      55 -76.6772
      56 -76.3489      57 -76.2592      58 -76.2271      59 -76.3025      60 -76.1945
      61 -76.4254      62 -76.5906      63 -76.4955      64 -76.2953      65 -76.4018
      66 -76.5815      67 -76.3211      68 -76.3199      69 -76.2040      70 -76.2338
      71 -76.4005      72 -76.4652      73 -12.9859      74 -12.9868      75 -12.9685
      76 -12.9364      77 -12.9714      78 -12.8800      79 -12.9824      80 -12.9581
      81 -13.1962      82 -13.0733      83 -13.1322      84 -12.9756      85 -13.0075
      86 -13.0405      87 -13.1939      88 -13.1232      89 -44.3550      90 -44.2650
      91 -44.4191      92 -44.3728      93 -44.2323      94 -44.3722      95 -44.3474
      96 -44.4406      97 -44.4639      98 -44.3322      99 -44.3474     100 -44.3364
     101 -44.2934     102 -44.3353     103 -44.3752     104 -44.2075     105 -44.2184
     106 -44.2953     107 -44.3234     108 -44.4374     109 -44.4611     110 -44.2860
     111 -44.3035     112 -44.3019     113 -44.3425     114 -91.3151     115 -91.2916
     116 -91.2629     117 -91.2345     118 -91.2106     119 -91.3243     120 -91.2696
```

Here p = −3.276, and C = −0.081 V with a scatter of 0.038 V, so the correction is 0.483 − 0.3313 × (0.724)² + 0.3313 × (−0.276)² − (−0.276)(−0.081) − (−1)(0.119) = +0.431 eV. Charge +3 then relaxes by (−1862.7869 + (0.431)) − (−1863.2191 + (0.229)) = 0.63 eV.

The level is the difference of the two formation energies, −4.59 − (−5.44) = 0.85 eV above the valence band. No band shape: the two structures differ by up to 1.3 Å, by a rebuilding or a change of site, so absorption and emission needn't belong to one cycle.

| The carrier comes from or goes to the | Zero-phonon line (eV) | Absorption (eV) | Emission (eV) | Width at 300 K (eV) |
|---|---|---|---|---|
| conduction band | 1.82 − 0.85 = 0.96 | 0.96 + 0.77 = 1.73 ± 0.07 | 0.96 − 0.63 = 0.33 ± 0.09 |  |
| valence band | 0.85 | 0.85 + 0.63 = 1.49 ± 0.09 | 0.85 − 0.77 = 0.09 ± 0.07 |  |

### The Nb-on-Tl antisite (+3/+2)

Among the native defects, the two relaxed states gave these values.

| State | E_defect − E_perfect (eV) | Far atoms' constant (V) | E_corr (eV) | E_f against the pure elements, at E_F = 0 (eV) |
|---|---|---|---|---|
| Nb-on-Tl antisite at +3 | 18.152 | 0.104 | 0.229 | −4.59 |
| Nb-on-Tl antisite at +2 | 21.194 | 0.060 | 0.119 | −3.42 |

At charge +3, with the atoms of charge +2, VASP ended with these iterations and levels, in eV.

```
       N       E                     dE             d eps       ncg     rms          rms(c)
...
DAV:  11    -0.186311151381E+04   -0.87314E-01   -0.98071E-01  3000   0.247E+00    0.265E+00
DAV:  12    -0.186314105155E+04   -0.29538E-01   -0.51168E-01  2835   0.148E+00    0.979E-01
DAV:  13    -0.186313669658E+04    0.43550E-02   -0.61718E-02  2940   0.587E-01    0.542E-01
DAV:  14    -0.186313693441E+04   -0.23783E-03   -0.25023E-02  2580   0.325E-01    0.258E-01
DAV:  15    -0.186313673555E+04    0.19886E-03   -0.35287E-03  2520   0.149E-01    0.139E-01
DAV:  16    -0.186313690780E+04   -0.17224E-03   -0.18624E-03  2160   0.101E-01
   1 F= -.18631369E+04 E0= -.18631369E+04  d E =-.298652E-09  mag=    -1.0006

  free  energy   TOTEN  =     -1863.13690780 eV
  energy  without entropy=    -1863.13690780  energy(sigma->0) =    -1863.13690780

 spin component 1
 k-point     1 :       0.2300    0.2700   -0.4170
  band No.  band energies     occupation
    448       0.9587      1.00000
    449       1.1631      1.00000
    450       1.4554      1.00000
    451       1.4960      1.00000
    452       1.6611      1.00000
    453       1.8395      1.00000
    454       2.9577      0.00000
    455       3.4809      0.00000
    456       3.5620      0.00000
    457       3.6305      0.00000
    458       3.6890      0.00000
    459       3.7140      0.00000
 spin component 2
 k-point     1 :       0.2300    0.2700   -0.4170
  band No.  band energies     occupation
    449       1.1589      1.00000
    450       1.4539      1.00000
    451       1.4939      1.00000
    452       1.6598      1.00000
    453       1.8376      1.00000
    454       2.7879      1.00000
    455       2.9559      0.00000
    456       3.4713      0.00000
    457       3.5580      0.00000
    458       3.6225      0.00000
    459       3.6868      0.00000
    460       3.7120      0.00000
```

This single point took 3 min of wall time on 60 CPU cores. Its potentials at the atoms were these, and are compared with those of the old charge's relaxed cell. Its atoms are O 1 to 72, K 73 to 80, Rb 81 to 88, Nb 89 to 113 and Tl 114 to 120.

```
       1 -76.4078       2 -76.2394       3 -76.2102       4 -76.3572       5 -76.3210
       6 -76.5110       7 -76.2771       8 -76.4345       9 -76.3526      10 -76.5054
      11 -76.1963      12 -76.2918      13 -76.3216      14 -76.4927      15 -76.3523
      16 -76.1900      17 -76.3965      18 -76.2974      19 -76.4817      20 -76.2948
      21 -76.0396      22 -76.4049      23 -76.2245      24 -76.1236      25 -76.2596
      26 -76.3573      27 -76.4119      28 -76.3117      29 -76.1246      30 -76.2492
      31 -76.2071      32 -76.2012      33 -76.1990      34 -76.0428      35 -76.1916
      36 -76.1446      37 -76.3318      38 -76.3122      39 -76.1401      40 -76.4365
      41 -76.3793      42 -76.5359      43 -76.4906      44 -76.5573      45 -76.5842
      46 -76.3539      47 -76.5212      48 -76.3868      49 -76.3109      50 -76.2884
      51 -76.4456      52 -76.0937      53 -76.4204      54 -76.3695      55 -76.5684
      56 -76.2868      57 -76.0903      58 -76.5691      59 -76.2863      60 -76.2546
      61 -76.3055      62 -76.4452      63 -76.4277      64 -76.2214      65 -76.5231
      66 -76.3550      67 -76.2546      68 -76.3330      69 -76.3057      70 -76.1363
      71 -76.3452      72 -76.4204      73 -12.9118      74 -12.8855      75 -12.9459
      76 -12.8886      77 -12.9827      78 -12.9138      79 -12.9117      80 -12.8923
      81 -13.1037      82 -13.0971      83 -13.0763      84 -13.0941      85 -13.0766
      86 -13.1248      87 -13.1377      88 -13.0629      89 -44.3029      90 -44.7082
      91 -44.4850      92 -44.3406      93 -44.5799      94 -44.4930      95 -44.4399
      96 -44.3981      97 -44.4205      98 -44.3793      99 -44.2914     100 -44.3067
     101 -44.4414     102 -44.2972     103 -44.7524     104 -44.5863     105 -44.2886
     106 -44.4667     107 -44.1652     108 -44.4083     109 -44.5652     110 -44.3216
     111 -44.2457     112 -44.4341     113 -44.3278     114 -91.2100     115 -91.2353
     116 -91.2378     117 -91.2249     118 -91.2660     119 -91.2210     120 -91.2864
```

Here p = −1.638, and C = 0.127 V with a scatter of 0.065 V, so the correction is 0.119 − 0.3313 × (0.362)² + 0.3313 × (1.362)² − (1.362)(0.127) − (+1)(0.060) = +0.457 eV. Charge +3 then relaxes by (−1863.1369 + (0.457)) − (−1863.2191 + (0.229)) = 0.31 eV.

At charge +2, with the atoms of charge +3, VASP ended with these iterations and levels, in eV.

```
       N       E                     dE             d eps       ncg     rms          rms(c)
DAV:   1    -0.186006747817E+04   -0.18601E+04   -0.24939E-03  1140   0.978E-02    0.211E-01
DAV:   2    -0.186006751154E+04   -0.33378E-04   -0.35949E-04  1140   0.773E-02    0.579E-02
DAV:   3    -0.186006752707E+04   -0.15529E-04   -0.14609E-04  1140   0.308E-02
   1 F= -.18600675E+04 E0= -.18600675E+04  d E =-.449662E-10  mag=    -2.0000

  free  energy   TOTEN  =     -1860.06752707 eV
  energy  without entropy=    -1860.06752707  energy(sigma->0) =    -1860.06752707

 spin component 1
 k-point     1 :       0.2300    0.2700   -0.4170
  band No.  band energies     occupation
    448       0.9421      1.00000
    449       1.1497      1.00000
    450       1.4325      1.00000
    451       1.4750      1.00000
    452       1.6581      1.00000
    453       1.8171      1.00000
    454       3.3294      0.00000
    455       3.6240      0.00000
    456       3.6998      0.00000
    457       3.7690      0.00000
    458       3.8183      0.00000
    459       3.8310      0.00000
 spin component 2
 k-point     1 :       0.2300    0.2700   -0.4170
  band No.  band energies     occupation
    450       1.4311      1.00000
    451       1.4728      1.00000
    452       1.6571      1.00000
    453       1.8136      1.00000
    454       2.7467      1.00000
    455       3.1534      1.00000
    456       3.5722      0.00000
    457       3.6228      0.00000
    458       3.7278      0.00000
    459       3.7761      0.00000
    460       3.7948      0.00000
    461       3.8302      0.00000
```

This single point took 13 min of wall time on 60 CPU cores. Its potentials at the atoms were these, and are compared with those of the old charge's relaxed cell. Its atoms are O 1 to 72, K 73 to 80, Rb 81 to 88, Nb 89 to 113 and Tl 114 to 120.

```
       1 -76.4751       2 -76.2834       3 -76.1359       4 -76.3922       5 -76.2532
       6 -76.2847       7 -76.2813       8 -76.3630       9 -76.3184      10 -76.2533
      11 -76.2044      12 -76.3603      13 -76.2090      14 -76.3556      15 -76.2102
      16 -76.1141      17 -76.2649      18 -76.2817      19 -76.3648      20 -76.2061
      21 -76.2205      22 -76.2837      23 -76.2515      24 -76.1975      25 -76.2497
      26 -76.3529      27 -76.4624      28 -76.4203      29 -76.1808      30 -76.2567
      31 -76.2396      32 -76.1974      33 -76.2949      34 -76.2227      35 -76.2821
      36 -76.2298      37 -76.3228      38 -76.2100      39 -76.0905      40 -76.2488
      41 -76.5003      42 -76.6579      43 -76.3190      44 -76.3726      45 -76.2910
      46 -76.3838      47 -76.2406      48 -76.2515      49 -76.3016      50 -76.3914
      51 -76.5225      52 -76.1544      53 -76.4612      54 -76.2490      55 -76.4525
      56 -76.3108      57 -76.2110      58 -76.6483      59 -76.2271      60 -76.1968
      61 -76.3890      62 -76.4657      63 -76.5023      64 -76.2350      65 -76.6057
      66 -76.4524      67 -76.2622      68 -76.3108      69 -76.1562      70 -76.1582
      71 -76.3444      72 -76.4999      73 -12.9667      74 -12.9415      75 -13.0012
      76 -13.0035      77 -13.0091      78 -12.9086      79 -13.0429      80 -12.9867
      81 -13.1168      82 -13.0778      83 -13.1946      84 -13.1398      85 -13.1354
      86 -13.1029      87 -13.1701      88 -13.1779      89 -44.3253      90 -44.2894
      91 -44.3549      92 -44.3060      93 -44.2004      94 -44.2209      95 -44.1947
      96 -44.3994      97 -44.3225      98 -44.2255      99 -44.3072     100 -44.3076
     101 -44.2545     102 -44.3507     103 -44.3032     104 -44.2163     105 -44.2958
     106 -44.2867     107 -44.2234     108 -44.3471     109 -44.2840     110 -44.3807
     111 -44.3310     112 -44.2728     113 -44.2910     114 -91.1988     115 -91.2288
     116 -91.3092     117 -91.3341     118 -91.3041     119 -91.3068     120 -91.3173
```

Here p = −2.457, and C = −0.130 V with a scatter of 0.060 V, so the correction is 0.229 − 0.3313 × (0.543)² + 0.3313 × (−0.457)² − (−0.457)(−0.130) − (−1)(0.104) = +0.244 eV. Charge +2 then relaxes by (−1860.0675 + (0.244)) − (−1860.1770 + (0.119)) = 0.23 eV. At these atoms the electron is spread widely enough to count as a band's, so the defect's own relaxation energy may be larger than this.

The level is the difference of the two formation energies, −3.42 − (−4.59) = 1.16 eV above the valence band. A carrier spread out at the other charge's atoms, so the marked energies may be only bounds, with no band shape.

| The carrier comes from or goes to the | Zero-phonon line (eV) | Absorption (eV) | Emission (eV) | Width at 300 K (eV) |
|---|---|---|---|---|
| conduction band | 1.82 − 1.16 = 0.65 | 0.65 + 0.31 = 0.96 ± 0.18 | 0.65 − 0.23 = 0.42 ± 0.17 or less |  |
| valence band | 1.16 | 1.16 + 0.23 = 1.40 ± 0.17 or more | 1.16 − 0.31 = 0.85 ± 0.18 |  |

### The Nb-on-Rb antisite (+4/+3)

Among the native defects, the two relaxed states gave these values.

| State | E_defect − E_perfect (eV) | Far atoms' constant (V) | E_corr (eV) | E_f against the pure elements, at E_F = 0 (eV) |
|---|---|---|---|---|
| Nb-on-Rb antisite at +4 | −22.339 | −0.046 | 1.143 | −3.22 |
| Nb-on-Rb antisite at +3 | −19.345 | −0.049 | 0.688 | −2.45 |

At charge +4, with the atoms of charge +3, VASP ended with these iterations and levels, in eV.

```
       N       E                     dE             d eps       ncg     rms          rms(c)
...
DAV:   3    -0.190333057448E+04    0.33059E-01   -0.15510E+00  1365   0.260E+00    0.550E+00
DAV:   4    -0.190332160829E+04    0.89662E-02   -0.24406E-01  1305   0.114E+00    0.847E-01
DAV:   5    -0.190331707784E+04    0.45304E-02   -0.76282E-02  1530   0.612E-01    0.596E-01
DAV:   6    -0.190331683465E+04    0.24319E-03   -0.12964E-02  1290   0.239E-01    0.188E-01
DAV:   7    -0.190331666404E+04    0.17061E-03   -0.36712E-03  1275   0.118E-01    0.105E-01
DAV:   8    -0.190331666731E+04   -0.32689E-05   -0.39050E-04   645   0.562E-02
   1 F= -.19033167E+04 E0= -.19033167E+04  d E =-.532184E-11

  free  energy   TOTEN  =     -1903.31666731 eV
  energy  without entropy=    -1903.31666731  energy(sigma->0) =    -1903.31666731

 k-point     1 :       0.2300    0.2700   -0.4170
  band No.  band energies     occupation
    451       1.1588      2.00000
    452       1.5470      2.00000
    453       1.6553      2.00000
    454       1.7015      2.00000
    455       1.8748      2.00000
    456       2.0653      2.00000
    457       2.5612      0.00000
    458       3.1569      0.00000
    459       3.2883      0.00000
    460       3.5675      0.00000
    461       3.5783      0.00000
    462       3.7430      0.00000
```

This single point took 12 min of wall time on 60 CPU cores. Its potentials at the atoms were these, and are compared with those of the old charge's relaxed cell. Its atoms are O 1 to 72, K 73 to 80, Rb 81 to 87, Nb 88 to 112 and Tl 113 to 120.

```
       1 -76.4399       2 -75.9812       3 -75.9160       4 -76.1860       5 -75.9943
       6 -76.0132       7 -76.1827       8 -76.2072       9 -76.1862      10 -76.0856
      11 -76.1379      12 -76.1076      13 -75.9202      14 -76.0702      15 -76.3329
      16 -75.8947      17 -76.0244      18 -76.1223      19 -76.5793      20 -76.0375
      21 -75.9107      22 -76.4138      23 -76.0810      24 -76.0857      25 -76.3365
      26 -76.4232      27 -77.3521      28 -76.1046      29 -77.3492      30 -76.3883
      31 -75.9710      32 -76.1200      33 -76.1121      34 -75.9340      35 -76.0972
      36 -76.4026      37 -76.1787      38 -75.9752      39 -75.9811      40 -76.3989
      41 -76.4232      42 -77.3508      43 -76.4913      44 -76.6044      45 -76.1367
      46 -77.2852      47 -76.3702      48 -76.0862      49 -76.0584      50 -76.3805
      51 -76.3782      52 -75.9476      53 -76.4065      54 -76.1355      55 -76.1386
      56 -75.9066      57 -75.8812      58 -76.4178      59 -76.0823      60 -76.3771
      61 -76.0295      62 -76.1072      63 -76.1651      64 -76.1376      65 -75.9923
      66 -75.9839      67 -76.0019      68 -76.4619      69 -76.3203      70 -75.9125
      71 -76.1037      72 -75.9901      73 -12.6059      74 -12.7119      75 -12.6662
      76 -12.7768      77 -12.7409      78 -12.6753      79 -12.6689      80 -12.6038
      81 -12.8948      82 -12.8829      83 -12.9620      84 -12.9982      85 -12.8811
      86 -12.7994      87 -13.0494      88 -44.0632      89 -44.1720      90 -44.2679
      91 -44.2580      92 -44.1201      93 -44.0425      94 -44.1468      95 -44.2316
      96 -44.3250      97 -44.2672      98 -44.1995      99 -44.0627     100 -46.0179
     101 -44.0885     102 -44.3277     103 -44.4964     104 -44.3779     105 -44.3090
     106 -44.1780     107 -44.0343     108 -44.4857     109 -44.1833     110 -44.1180
     111 -44.4140     112 -44.1301     113 -90.8993     114 -91.1171     115 -90.9561
     116 -91.5842     117 -91.0856     118 -91.0858     119 -90.9779     120 -90.9978
```

Here p = −2.457, and C = 0.020 V with a scatter of 0.021 V, so the correction is 0.688 − 0.3313 × (0.543)² + 0.3313 × (1.543)² − (1.543)(0.020) − (+1)(−0.049) = +1.397 eV. Charge +4 then relaxes by (−1903.3167 + (1.397)) − (−1903.7100 + (1.143)) = 0.65 eV.

At charge +3, with the atoms of charge +4, VASP ended with these iterations and levels, in eV.

```
       N       E                     dE             d eps       ncg     rms          rms(c)
...
DAV:  11    -0.190046630768E+04    0.10641E+00   -0.87880E-01  2865   0.226E+00    0.292E+00
DAV:  12    -0.190043370284E+04    0.32605E-01   -0.26302E-01  3090   0.132E+00    0.113E+00
DAV:  13    -0.190044469355E+04   -0.10991E-01   -0.94986E-02  2685   0.619E-01    0.537E-01
DAV:  14    -0.190044386477E+04    0.82878E-03   -0.15802E-02  2835   0.287E-01    0.286E-01
DAV:  15    -0.190044403640E+04   -0.17162E-03   -0.60363E-03  2340   0.127E-01    0.161E-01
DAV:  16    -0.190044405741E+04   -0.21015E-04   -0.13057E-03  1905   0.990E-02
   1 F= -.19004441E+04 E0= -.19004440E+04  d E =-.197128E-03  mag=     1.0000

  free  energy   TOTEN  =     -1900.44405741 eV
  energy  without entropy=    -1900.44386028  energy(sigma->0) =    -1900.44395885

 spin component 1
 k-point     1 :       0.2300    0.2700   -0.4170
  band No.  band energies     occupation
    452       1.6056      1.00000
    453       1.6542      1.00000
    454       1.7172      1.00000
    455       1.9120      1.00000
    456       2.0549      1.00000
    457       3.2688      0.99778
    458       3.3492      0.00222
    459       3.6938      0.00000
    460       3.7196      0.00000
    461       3.8003      0.00000
    462       3.8446      0.00000
    463       3.9327      0.00000
 spin component 2
 k-point     1 :       0.2300    0.2700   -0.4170
  band No.  band energies     occupation
    451       1.2080      1.00000
    452       1.6037      1.00000
    453       1.6547      1.00000
    454       1.7186      1.00000
    455       1.9119      1.00000
    456       2.0577      1.00000
    457       3.4528      0.00000
    458       3.6162      0.00000
    459       3.7365      0.00000
    460       3.7614      0.00000
    461       3.8708      0.00000
    462       3.8887      0.00000
```

This single point took 5 min of wall time on 60 CPU cores. Its potentials at the atoms were these, and are compared with those of the old charge's relaxed cell. Its atoms are O 1 to 72, K 73 to 80, Rb 81 to 87, Nb 88 to 112 and Tl 113 to 120.

```
       1 -76.5349       2 -76.1164       3 -75.9807       4 -76.1903       5 -76.1126
       6 -76.0142       7 -76.1661       8 -76.2641       9 -76.1178      10 -76.0859
      11 -76.0315      12 -76.2363      13 -76.0492      14 -76.1325      15 -76.2405
      16 -75.9743      17 -76.1113      18 -76.0842      19 -76.3323      20 -76.0914
      21 -76.0884      22 -76.5427      23 -76.1555      24 -76.0247      25 -76.1318
      26 -76.3684      27 -76.9520      28 -76.1498      29 -76.5485      30 -76.2835
      31 -76.0986      32 -76.1241      33 -76.0457      34 -76.0494      35 -76.2362
      36 -76.3814      37 -76.2624      38 -76.0510      39 -75.9911      40 -76.2005
      41 -76.5007      42 -76.8787      43 -76.2623      44 -76.2844      45 -76.2384
      46 -76.4670      47 -76.1121      48 -76.1208      49 -76.1892      50 -76.2230
      51 -76.2846      52 -76.0380      53 -76.4845      54 -76.2087      55 -76.2875
      56 -76.0476      57 -75.9949      58 -76.5236      59 -76.0536      60 -76.1421
      61 -76.0617      62 -76.1588      63 -76.2479      64 -76.0341      65 -76.0463
      66 -76.1654      67 -76.0539      68 -76.2004      69 -76.1422      70 -75.9888
      71 -76.1017      72 -76.0635      73 -12.7584      74 -12.7838      75 -12.8206
      76 -12.8189      77 -12.7478      78 -12.8107      79 -12.7989      80 -12.7577
      81 -13.0452      82 -12.9367      83 -13.0483      84 -13.0724      85 -13.0713
      86 -12.8954      87 -13.0578      88 -44.1240      89 -44.2270      90 -44.1707
      91 -44.1404      92 -44.1044      93 -44.0869      94 -44.0991      95 -44.3044
      96 -44.2607      97 -44.1143      98 -44.1617      99 -44.1696     100 -45.0653
     101 -44.0970     102 -44.2303     103 -44.3398     104 -44.0434     105 -44.1644
     106 -44.2012     107 -44.1374     108 -44.1537     109 -44.2011     110 -44.1691
     111 -44.0802     112 -44.1271     113 -91.0637     114 -91.0651     115 -91.1065
     116 -91.0657     117 -91.0490     118 -91.0931     119 -91.0999     120 -90.9739
```

Here p = −3.276, and C = −0.115 V with a scatter of 0.052 V, so the correction is 1.143 − 0.3313 × (0.724)² + 0.3313 × (−0.276)² − (−0.276)(−0.115) − (−1)(−0.046) = +0.917 eV. Charge +3 then relaxes by (−1900.4440 + (0.917)) − (−1900.7154 + (0.688)) = 0.50 eV. At these atoms the electron is spread widely enough to count as a band's, so the defect's own relaxation energy may be larger than this.

The level is the difference of the two formation energies, −2.45 − (−3.22) = 0.77 eV above the valence band. A carrier spread out at the other charge's atoms, so the marked energies may be only bounds, with no band shape.

| The carrier comes from or goes to the | Zero-phonon line (eV) | Absorption (eV) | Emission (eV) | Width at 300 K (eV) |
|---|---|---|---|---|
| conduction band | 1.82 − 0.77 = 1.05 | 1.05 + 0.65 = 1.70 ± 0.08 | 1.05 − 0.50 = 0.55 ± 0.09 or less |  |
| valence band | 0.77 | 0.77 + 0.50 = 1.27 ± 0.09 or more | 0.77 − 0.65 = 0.12 ± 0.08 |  |

### The Nb-on-Rb antisite (+3/+2)

Among the native defects, the two relaxed states gave these values.

| State | E_defect − E_perfect (eV) | Far atoms' constant (V) | E_corr (eV) | E_f against the pure elements, at E_F = 0 (eV) |
|---|---|---|---|---|
| Nb-on-Rb antisite at +3 | −19.345 | −0.049 | 0.688 | −2.45 |
| Nb-on-Rb antisite at +2 | −16.160 | −0.094 | 0.427 | −1.29 |

At charge +3, with the atoms of charge +2, VASP ended with these iterations and levels, in eV.

```
       N       E                     dE             d eps       ncg     rms          rms(c)
...
DAV:  13    -0.190065265085E+04   -0.23726E-01   -0.24858E-01  2955   0.133E+00    0.719E-01
DAV:  14    -0.190065548904E+04   -0.28382E-02   -0.69893E-02  2595   0.572E-01    0.536E-01
DAV:  15    -0.190065353590E+04    0.19531E-02   -0.19026E-02  2535   0.265E-01    0.344E-01
DAV:  16    -0.190065315587E+04    0.38003E-03   -0.38158E-03  2730   0.199E-01    0.235E-01
DAV:  17    -0.190065341659E+04   -0.26072E-03   -0.15404E-03  1935   0.963E-02    0.110E-01
DAV:  18    -0.190065322816E+04    0.18842E-03   -0.14589E-03  1980   0.111E-01
   1 F= -.19006532E+04 E0= -.19006532E+04  d E =-.271234E-14  mag=     1.0000

  free  energy   TOTEN  =     -1900.65322816 eV
  energy  without entropy=    -1900.65322816  energy(sigma->0) =    -1900.65322816

 spin component 1
 k-point     1 :       0.2300    0.2700   -0.4170
  band No.  band energies     occupation
    452       1.5941      1.00000
    453       1.6395      1.00000
    454       1.6821      1.00000
    455       1.9081      1.00000
    456       2.0430      1.00000
    457       2.8780      1.00000
    458       3.1183      0.00000
    459       3.6350      0.00000
    460       3.7225      0.00000
    461       3.8423      0.00000
    462       3.8588      0.00000
    463       3.8712      0.00000
 spin component 2
 k-point     1 :       0.2300    0.2700   -0.4170
  band No.  band energies     occupation
    451       1.1698      1.00000
    452       1.6046      1.00000
    453       1.6437      1.00000
    454       1.6873      1.00000
    455       1.9137      1.00000
    456       2.0463      1.00000
    457       3.1209      0.00000
    458       3.6410      0.00000
    459       3.7246      0.00000
    460       3.8467      0.00000
    461       3.8623      0.00000
    462       3.8752      0.00000
```

This single point took 103 min of wall time on 60 CPU cores. Its potentials at the atoms were these, and are compared with those of the old charge's relaxed cell. Its atoms are O 1 to 72, K 73 to 80, Rb 81 to 87, Nb 88 to 112 and Tl 113 to 120.

```
       1 -76.2615       2 -76.0972       3 -76.0384       4 -76.2043       5 -75.9684
       6 -75.9587       7 -76.2111       8 -76.2915       9 -76.2354      10 -76.2206
      11 -76.1098      12 -76.2241      13 -76.1092      14 -76.1421      15 -76.2726
      16 -75.9136      17 -76.0832      18 -76.1317      19 -76.4090      20 -76.1067
      21 -75.9036      22 -76.2962      23 -76.1651      24 -76.0808      25 -76.1844
      26 -76.2327      27 -76.5576      28 -76.1287      29 -76.5727      30 -76.3135
      31 -76.0812      32 -76.1844      33 -76.0994      34 -75.9544      35 -76.1843
      36 -76.3094      37 -76.2884      38 -76.1894      39 -75.9099      40 -76.3864
      41 -76.3473      42 -76.5712      43 -76.3920      44 -76.4088      45 -76.1932
      46 -76.5493      47 -76.3595      48 -76.2598      49 -76.0910      50 -76.1974
      51 -76.2614      52 -75.8650      53 -76.2879      54 -76.1341      55 -76.1702
      56 -76.0586      57 -76.0048      58 -76.3367      59 -76.1673      60 -76.4144
      61 -76.0852      62 -76.1834      63 -76.2400      64 -76.1958      65 -75.9974
      66 -76.0420      67 -76.1512      68 -76.3793      69 -76.3918      70 -76.0479
      71 -76.2582      72 -76.0892      73 -12.7618      74 -12.8303      75 -12.7543
      76 -12.7817      77 -12.7799      78 -12.8045      79 -12.7733      80 -12.7631
      81 -12.9746      82 -12.9839      83 -12.9946      84 -13.0019      85 -12.9670
      86 -12.9554      87 -13.0537      88 -44.1961      89 -44.2099      90 -44.3789
      91 -44.3078      92 -44.2256      93 -44.2694      94 -44.2383      95 -44.3589
      96 -44.1574      97 -44.1306      98 -44.2376      99 -44.1636     100 -44.0743
     101 -44.3626     102 -44.1925     103 -44.4270     104 -44.4573     105 -44.1074
     106 -44.1832     107 -44.1646     108 -44.4948     109 -44.2753     110 -44.1633
     111 -44.4959     112 -44.3299     113 -91.0264     114 -91.0701     115 -91.0421
     116 -91.0875     117 -91.0327     118 -91.0463     119 -91.0677     120 -91.0801
```

Here p = −1.638, and C = 0.131 V with a scatter of 0.067 V, so the correction is 0.427 − 0.3313 × (0.362)² + 0.3313 × (1.362)² − (1.362)(0.131) − (+1)(−0.094) = +0.914 eV. Charge +3 then relaxes by (−1900.6532 + (0.914)) − (−1900.7154 + (0.688)) = 0.29 eV.

At charge +2, with the atoms of charge +3, VASP ended with these iterations and levels, in eV.

```
       N       E                     dE             d eps       ncg     rms          rms(c)
...
DAV:  10    -0.189742539227E+04   -0.18825E-01   -0.23943E+00  2775   0.356E+00    0.275E+00
DAV:  11    -0.189744325295E+04   -0.17861E-01   -0.35139E-01  2985   0.151E+00    0.118E+00
DAV:  12    -0.189745400409E+04   -0.10751E-01   -0.73259E-02  2715   0.588E-01    0.622E-01
DAV:  13    -0.189745423062E+04   -0.22653E-03   -0.24134E-02  2835   0.311E-01    0.304E-01
DAV:  14    -0.189745476587E+04   -0.53525E-03   -0.40124E-03  2250   0.141E-01    0.109E-01
DAV:  15    -0.189745479294E+04   -0.27072E-04   -0.50267E-04  1140   0.657E-02
   1 F= -.18974548E+04 E0= -.18974548E+04  d E =-.271030E-12  mag=     2.0000

  free  energy   TOTEN  =     -1897.45479294 eV
  energy  without entropy=    -1897.45479294  energy(sigma->0) =    -1897.45479294

 spin component 1
 k-point     1 :       0.2300    0.2700   -0.4170
  band No.  band energies     occupation
    453       1.6489      1.00000
    454       1.6789      1.00000
    455       1.9012      1.00000
    456       2.0332      1.00000
    457       2.8644      1.00000
    458       3.2653      1.00000
    459       3.7203      0.00000
    460       3.7667      0.00000
    461       3.9136      0.00000
    462       3.9458      0.00000
    463       3.9578      0.00000
    464       3.9950      0.00000
 spin component 2
 k-point     1 :       0.2300    0.2700   -0.4170
  band No.  band energies     occupation
    451       1.1650      1.00000
    452       1.5866      1.00000
    453       1.6514      1.00000
    454       1.6845      1.00000
    455       1.9047      1.00000
    456       2.0392      1.00000
    457       3.4573      0.00000
    458       3.7679      0.00000
    459       3.8435      0.00000
    460       3.9560      0.00000
    461       3.9848      0.00000
    462       3.9915      0.00000
```

This single point took 2 min of wall time on 60 CPU cores. Its potentials at the atoms were these, and are compared with those of the old charge's relaxed cell. Its atoms are O 1 to 72, K 73 to 80, Rb 81 to 87, Nb 88 to 112 and Tl 113 to 120.

```
       1 -76.3200       2 -76.1078       3 -75.9941       4 -76.1425       5 -76.0865
       6 -76.0330       7 -76.1814       8 -76.2052       9 -76.0778      10 -76.0715
      11 -76.0467      12 -76.1844      13 -76.0562      14 -76.1348      15 -76.2688
      16 -75.9774      17 -76.1063      18 -76.1123      19 -76.3172      20 -76.1103
      21 -76.0729      22 -76.3756      23 -76.1267      24 -76.0723      25 -76.2269
      26 -76.3228      27 -76.6036      28 -76.1939      29 -76.5928      30 -76.3259
      31 -76.1126      32 -76.1391      33 -76.0931      34 -76.0601      35 -76.2183
      36 -76.3897      37 -76.1781      38 -76.0620      39 -76.0095      40 -76.1836
      41 -76.3985      42 -76.6132      43 -76.2618      44 -76.3587      45 -76.1224
      46 -76.5422      47 -76.1583      48 -76.0869      49 -76.1407      50 -76.2586
      51 -76.3399      52 -76.0391      53 -76.3626      54 -76.1041      55 -76.2071
      56 -76.0648      57 -75.9908      58 -76.3853      59 -76.0434      60 -76.1406
      61 -76.0809      62 -76.1403      63 -76.2323      64 -76.0385      65 -76.0708
      66 -76.1357      67 -76.0818      68 -76.2260      69 -76.1190      70 -75.9890
      71 -76.0771      72 -76.0824      73 -12.8075      74 -12.8609      75 -12.8765
      76 -12.9038      77 -12.7832      78 -12.8551      79 -12.8486      80 -12.8040
      81 -13.0498      82 -12.9842      83 -13.0932      84 -13.1121      85 -13.0600
      86 -12.9539      87 -13.0931      88 -44.1251      89 -44.1707      90 -44.1286
      91 -44.1273      92 -44.0862      93 -44.0597      94 -44.0942      95 -44.1802
      96 -44.2264      97 -44.1265      98 -44.1773      99 -44.1704     100 -44.1068
     101 -44.0717     102 -44.2228     103 -44.1661     104 -44.0656     105 -44.1911
     106 -44.1721     107 -44.1612     108 -44.0998     109 -44.2205     110 -44.1829
     111 -44.0681     112 -44.1212     113 -91.0539     114 -91.0666     115 -91.1335
     116 -91.1669     117 -91.0871     118 -91.0837     119 -91.1068     120 -91.0518
```

Here p = −2.457, and C = −0.128 V with a scatter of 0.057 V, so the correction is 0.688 − 0.3313 × (0.543)² + 0.3313 × (−0.457)² − (−0.457)(−0.128) − (−1)(−0.049) = +0.551 eV. Charge +2 then relaxes by (−1897.4548 + (0.551)) − (−1897.5313 + (0.427)) = 0.20 eV. At these atoms the electron is spread widely enough to count as a band's, so the defect's own relaxation energy may be larger than this.

The level is the difference of the two formation energies, −1.29 − (−2.45) = 1.15 eV above the valence band. A carrier spread out at the other charge's atoms, so the marked energies may be only bounds, with no band shape.

| The carrier comes from or goes to the | Zero-phonon line (eV) | Absorption (eV) | Emission (eV) | Width at 300 K (eV) |
|---|---|---|---|---|
| conduction band | 1.82 − 1.15 = 0.66 | 0.66 + 0.29 = 0.95 ± 0.21 | 0.66 − 0.20 = 0.46 ± 0.18 or less |  |
| valence band | 1.15 | 1.15 + 0.20 = 1.35 ± 0.18 or more | 1.15 − 0.29 = 0.86 ± 0.21 |  |

### The Nb-on-K antisite (+3/+2)

Among the native defects, the two relaxed states gave these values.

| State | E_defect − E_perfect (eV) | Far atoms' constant (V) | E_corr (eV) | E_f against the pure elements, at E_F = 0 (eV) |
|---|---|---|---|---|
| Nb-on-K antisite at +3 | −26.637 | −0.024 | 0.611 | −1.89 |
| Nb-on-K antisite at +2 | −23.523 | −0.070 | 0.380 | −0.78 |

At charge +3, with the atoms of charge +2, VASP ended with these iterations and levels, in eV.

```
       N       E                     dE             d eps       ncg     rms          rms(c)
...
DAV:  11    -0.190811508355E+04   -0.10583E+00   -0.10305E+00  2970   0.259E+00    0.285E+00
DAV:  12    -0.190814049613E+04   -0.25413E-01   -0.52744E-01  2850   0.150E+00    0.927E-01
DAV:  13    -0.190813699245E+04    0.35037E-02   -0.63971E-02  2805   0.586E-01    0.576E-01
DAV:  14    -0.190813726103E+04   -0.26858E-03   -0.25877E-02  2700   0.338E-01    0.291E-01
DAV:  15    -0.190813694989E+04    0.31114E-03   -0.48601E-03  2700   0.163E-01    0.149E-01
DAV:  16    -0.190813717099E+04   -0.22109E-03   -0.22006E-03  2220   0.107E-01
   1 F= -.19081372E+04 E0= -.19081372E+04  d E =-.257381E-14  mag=     1.0000

  free  energy   TOTEN  =     -1908.13717099 eV
  energy  without entropy=    -1908.13717099  energy(sigma->0) =    -1908.13717099

 spin component 1
 k-point     1 :       0.2300    0.2700   -0.4170
  band No.  band energies     occupation
    452       1.5786      1.00000
    453       1.5859      1.00000
    454       1.6716      1.00000
    455       1.9001      1.00000
    456       2.0337      1.00000
    457       2.9831      1.00000
    458       3.2194      0.00000
    459       3.5374      0.00000
    460       3.6891      0.00000
    461       3.7117      0.00000
    462       3.7939      0.00000
    463       3.8109      0.00000
 spin component 2
 k-point     1 :       0.2300    0.2700   -0.4170
  band No.  band energies     occupation
    451       1.1564      1.00000
    452       1.5798      1.00000
    453       1.5869      1.00000
    454       1.6803      1.00000
    455       1.9016      1.00000
    456       2.0371      1.00000
    457       3.2224      0.00000
    458       3.5402      0.00000
    459       3.7059      0.00000
    460       3.7116      0.00000
    461       3.7990      0.00000
    462       3.8212      0.00000
```

This single point took 3 min of wall time on 60 CPU cores. Its potentials at the atoms were these, and are compared with those of the old charge's relaxed cell. Its atoms are O 1 to 72, K 73 to 79, Rb 80 to 87, Nb 88 to 112 and Tl 113 to 120.

```
       1 -76.0587       2 -76.0687       3 -76.1827       4 -76.1457       5 -76.0435
       6 -75.9725       7 -76.0250       8 -76.0640       9 -76.0715      10 -76.2519
      11 -75.9529      12 -76.0245      13 -76.0407      14 -76.0178      15 -76.1829
      16 -76.1191      17 -76.0326      18 -76.0060      19 -76.2123      20 -76.4107
      21 -76.2068      22 -76.1655      23 -76.2528      24 -76.3286      25 -76.4782
      26 -76.2473      27 -76.2846      28 -76.1638      29 -76.2220      30 -76.3861
      31 -76.3612      32 -76.3828      33 -76.3140      34 -76.3239      35 -76.3945
      36 -76.2240      37 -76.0952      38 -76.3226      39 -76.3244      40 -76.1789
      41 -76.1106      42 -76.2081      43 -76.3172      44 -76.1011      45 -76.1584
      46 -76.3139      47 -76.3411      48 -76.3871      49 -76.2129      50 -76.1460
      51 -76.2124      52 -76.2878      53 -76.4317      54 -76.3639      55 -76.0854
      56 -76.0871      57 -76.0110      58 -76.0535      59 -76.1176      60 -75.9963
      61 -76.0674      62 -76.1263      63 -76.1331      64 -76.0340      65 -75.9949
      66 -76.0551      67 -76.2841      68 -76.3286      69 -76.1667      70 -76.1934
      71 -76.1649      72 -76.0684      73 -12.8359      74 -12.6756      75 -12.8121
      76 -12.8000      77 -12.6529      78 -12.7119      79 -12.7982      80 -12.9523
      81 -12.9619      82 -13.0022      83 -12.9774      84 -12.9235      85 -12.9499
      86 -12.9667      87 -12.8768      88 -44.0821      89 -44.1832      90 -44.1656
      91 -44.0742      92 -44.1548      93 -44.1473      94 -44.5688      95 -44.3942
      96 -44.5024      97 -44.6534      98 -44.5500      99 -44.5659     100 -44.0329
     101 -44.2441     102 -44.1559     103 -44.3546     104 -44.2989     105 -44.0896
     106 -44.1963     107 -44.1896     108 -44.3445     109 -44.1874     110 -44.1675
     111 -44.2597     112 -44.2221     113 -91.0866     114 -90.9922     115 -91.1542
     116 -91.1687     117 -91.2013     118 -91.0230     119 -90.9865     120 -91.1251
```

Here p = −1.638, and C = 0.134 V with a scatter of 0.109 V, so the correction is 0.380 − 0.3313 × (0.362)² + 0.3313 × (1.362)² − (1.362)(0.134) − (+1)(−0.070) = +0.839 eV. Charge +3 then relaxes by (−1908.1372 + (0.839)) − (−1908.0074 + (0.611)) = 0.10 eV.

At charge +2, with the atoms of charge +3, VASP ended with these iterations and levels, in eV.

```
       N       E                     dE             d eps       ncg     rms          rms(c)
...
DAV:  12    -0.190454941847E+04   -0.40572E-01   -0.24456E-01  2835   0.117E+00    0.274E+00
DAV:  13    -0.190460370982E+04   -0.54291E-01   -0.10658E-01  2970   0.825E-01    0.187E+00
DAV:  14    -0.190464448656E+04   -0.40777E-01   -0.10772E-01  2850   0.922E-01    0.745E-01
DAV:  15    -0.190464732588E+04   -0.28393E-02   -0.36862E-02  2760   0.413E-01    0.750E-01
DAV:  16    -0.190464666731E+04    0.65857E-03   -0.79100E-03  2475   0.177E-01    0.545E-01
DAV:  17    -0.190464645051E+04    0.21680E-03   -0.14550E-03  1920   0.107E-01
   1 F= -.19046465E+04 E0= -.19046465E+04  d E =-.917273E-12  mag=     2.0000

  free  energy   TOTEN  =     -1904.64645051 eV
  energy  without entropy=    -1904.64645051  energy(sigma->0) =    -1904.64645051

 spin component 1
 k-point     1 :       0.2300    0.2700   -0.4170
  band No.  band energies     occupation
    453       1.6150      1.00000
    454       1.6642      1.00000
    455       1.8735      1.00000
    456       2.0151      1.00000
    457       2.9581      1.00000
    458       3.4330      1.00000
    459       3.6258      0.00000
    460       3.7887      0.00000
    461       3.8331      0.00000
    462       3.8588      0.00000
    463       3.9119      0.00000
    464       3.9789      0.00000
 spin component 2
 k-point     1 :       0.2300    0.2700   -0.4170
  band No.  band energies     occupation
    451       1.1260      1.00000
    452       1.5794      1.00000
    453       1.6166      1.00000
    454       1.6653      1.00000
    455       1.8732      1.00000
    456       2.0153      1.00000
    457       3.6273      0.00000
    458       3.7974      0.00000
    459       3.8320      0.00000
    460       3.8519      0.00000
    461       3.8925      0.00000
    462       3.9394      0.00000
```

This single point took 31 min of wall time on 60 CPU cores. Its potentials at the atoms were these, and are compared with those of the old charge's relaxed cell. Its atoms are O 1 to 72, K 73 to 79, Rb 80 to 87, Nb 88 to 112 and Tl 113 to 120.

```
       1 -76.1955       2 -76.1369       3 -76.0290       4 -76.1153       5 -76.2954
       6 -76.0512       7 -76.0423       8 -76.1654       9 -76.1356      10 -76.2808
      11 -75.9967      12 -76.1073      13 -76.1229      14 -76.0895      15 -76.2218
      16 -76.0570      17 -76.0987      18 -76.2834      19 -76.1745      20 -76.0067
      21 -76.0926      22 -76.1236      23 -76.2835      24 -76.0131      25 -76.2267
      26 -76.1686      27 -76.1370      28 -76.0608      29 -76.1589      30 -76.1716
      31 -76.0689      32 -76.2433      33 -76.0577      34 -76.0653      35 -76.0879
      36 -76.3104      37 -76.1599      38 -76.1915      39 -76.1370      40 -76.1336
      41 -76.3045      42 -76.1942      43 -76.3944      44 -76.1884      45 -76.1483
      46 -76.3300      47 -76.2702      48 -76.2152      49 -76.1270      50 -76.1896
      51 -76.1495      52 -76.0908      53 -76.2136      54 -76.3982      55 -76.2013
      56 -76.1158      57 -76.0879      58 -76.1703      59 -76.3136      60 -76.1998
      61 -76.2420      62 -76.1590      63 -76.0997      64 -76.2646      65 -76.0173
      66 -76.1173      67 -76.1667      68 -76.2549      69 -76.3012      70 -76.1478
      71 -76.1564      72 -76.2524      73 -12.8388      74 -12.7834      75 -12.8207
      76 -12.7768      77 -12.7455      78 -12.8683      79 -12.8057      80 -13.0271
      81 -12.9746      82 -13.0430      83 -12.9642      84 -13.0763      85 -12.9169
      86 -12.9836      87 -13.0614      88 -44.1854      89 -44.2635      90 -44.2701
      91 -43.9562      92 -44.0016      93 -44.1855      94 -44.1073      95 -44.2405
      96 -44.2742      97 -44.0601      98 -43.8639      99 -44.1840     100 -44.0051
     101 -44.1813     102 -44.2958     103 -44.3133     104 -44.0600     105 -44.0236
     106 -44.2465     107 -44.1702     108 -44.2613     109 -44.2350     110 -43.9714
     111 -44.1674     112 -44.1229     113 -91.1341     114 -91.0957     115 -91.1319
     116 -91.0860     117 -91.1460     118 -91.0944     119 -91.1309     120 -91.1193
```

Here p = −2.457, and C = −0.127 V with a scatter of 0.163 V, so the correction is 0.611 − 0.3313 × (0.543)² + 0.3313 × (−0.457)² − (−0.457)(−0.127) − (−1)(−0.024) = +0.501 eV. Charge +2 then relaxes by (−1904.6464 + (0.501)) − (−1904.8937 + (0.380)) = 0.37 eV.

One of the two relaxation energies, before or after its correction, is next to nothing or negative, so no band's shape is worked out.

### Limits

Only two points fix each parabola, so a large change of structure is described roughly. No transition's strength was calculated, nor the rate at which it would pass without light, so these are where bands would lie and not how bright they would be. An absorption above the gap would be hidden by the crystal's own. The error bars leave out the cell's size and the functional.
